# Simulated properties of K4CrIr2O8, polymorph S2

The nominal charges in K4CrIr2O8 are K +1, Cr +4, Ir +4 and O -2. A structure search gave the polymorphs and their orderings their names. “The learned potential” is the interatomic potential of that search. Our DFT code, like VASP, is a plane-wave DFT code. r²SCAN+EpsX is a hybrid whose share of exact exchange is set by the crystal's calculated ε∞. These logs supplement a report on the compound, whose other calculations supply the inputs that aren't derived here.

S2, an ordered state, as relaxed in r²SCAN+rVV10 with no U, in fractional coordinates:
Cm; a 10.777, b 9.445, c 20.962, α 90.0, β 94.2, γ 90.0
K 4b 0.501 0.716 0.823
K 4b 0.656 0.717 0.678
K 2a 0.684 0.000 0.899
K 2a 0.890 0.000 0.608
K 2a 0.466 0.000 0.601
K 2a 0.270 0.000 0.896
K 4b 0.384 0.716 0.324
K 4b 0.545 0.715 0.178
K 2a 0.572 0.000 0.402
K 2a 0.758 0.000 0.105
K 2a 0.348 0.000 0.104
K 2a 0.150 0.000 0.395
Cr 2a 0.774 0.000 0.751
Cr 2a 0.381 0.000 0.751
Cr 2a 0.655 0.000 0.252
Cr 2a 0.262 0.000 0.252
Ir 4b 0.659 0.741 0.502
Ir 4b 0.277 0.749 0.000
Ir 4b 0.500 0.730 0.000
Ir 4b 0.380 0.741 0.500
O 4b 0.527 0.271 0.561
O 4b 0.283 0.243 0.575
O 4b 0.417 0.858 0.711
O 2a 0.458 0.000 0.822
O 4b 0.377 0.264 0.927
O 4b 0.630 0.728 0.940
O 2a 0.925 0.000 0.742
O 4b 0.737 0.142 0.790
O 2a 0.697 0.000 0.680
O 2a 0.230 0.000 0.760
O 4b 0.399 0.270 0.074
O 4b 0.647 0.731 0.060
O 4b 0.297 0.858 0.212
O 2a 0.341 0.000 0.323
O 4b 0.512 0.271 0.441
O 4b 0.256 0.258 0.428
O 2a 0.806 0.000 0.242
O 4b 0.620 0.142 0.292
O 2a 0.577 0.000 0.181
O 2a 0.112 0.000 0.263
K has 6 or 7 O at 2.60–3.17 Å (uncounted ones from 3.13); Cr has 4 O at 1.64–1.65 Å; Ir has 4 O at 1.95–1.97 Å; Ir–Ir contacts of 2.40–2.41 Å.
By those neighbours, the K polyhedra share corners, edges and faces with one another and form sheets; no two Cr share an anion; the Ir polyhedra share edges with one another and form chains. All the bonds between cations and anions together form a three-dimensional network.

A calculation below may use another cell or other axes, or relax the structure again.

## Magnetism of K4CrIr2O8, polymorph S2

These runs look for the magnetic ground state. They fix a Hubbard U, try several fillings of the open shells, and go on to compare spin orders where there are any to compare.

Starting structure, polymorph S2, as r²SCAN+rVV10 relaxed it
atoms  volume (Å³ an atom)
60     17.733

Our DFT code, linear response in r²SCAN+U, polymorph S2, in a first state, with U in = Cr 4.0 eV, Ir 4.0 eV, cell repeated 1×1×1
Crystal: 60 atoms, lattice volume = 1063.966 Å³
Cr (atom 48 and its equivalents): n₀ = 4.3657, χ₀ = -0.5756 eV⁻¹, χ = -0.1395 eV⁻¹, U = 5.429 eV
Cr (atom 49 and its equivalents): n₀ = 4.3653, χ₀ = -0.5756 eV⁻¹, χ = -0.1395 eV⁻¹, U = 5.429 eV
Cr (atom 50 and its equivalents): n₀ = 4.3671, χ₀ = -0.5753 eV⁻¹, χ = -0.1395 eV⁻¹, U = 5.431 eV
Cr (atom 51 and its equivalents): n₀ = 4.3679, χ₀ = -0.5750 eV⁻¹, χ = -0.1397 eV⁻¹, U = 5.421 eV
Ir (atom 52 and its equivalents): n₀ = 7.2707, χ₀ = -0.3786 eV⁻¹, χ = -0.1590 eV⁻¹, U = 3.549 eV
Ir (atom 53 and its equivalents): n₀ = 7.3154, χ₀ = -0.3833 eV⁻¹, χ = -0.1610 eV⁻¹, U = 3.513 eV
Ir (atom 54 and its equivalents): n₀ = 7.3152, χ₀ = -0.3833 eV⁻¹, χ = -0.1610 eV⁻¹, U = 3.513 eV
Ir (atom 55 and its equivalents): n₀ = 7.2707, χ₀ = -0.3795 eV⁻¹, χ = -0.1591 eV⁻¹, U = 3.550 eV
(the other sites' lines are left out, though they count in each element's mean)

Our DFT code, linear response in r²SCAN+U, polymorph S2, in the lowest state of the search below, with U in = Cr 5.43 eV, Ir 3.57 eV, cell repeated 1×1×1
Crystal: 60 atoms, lattice volume = 1063.966 Å³
Cr (atom 48 and its equivalents): n₀ = 4.3511, χ₀ = -0.5756 eV⁻¹, χ = -0.1396 eV⁻¹, U = 5.427 eV
Cr (atom 49 and its equivalents): n₀ = 4.3507, χ₀ = -0.5756 eV⁻¹, χ = -0.1397 eV⁻¹, U = 5.423 eV
Cr (atom 50 and its equivalents): n₀ = 4.3524, χ₀ = -0.5753 eV⁻¹, χ = -0.1397 eV⁻¹, U = 5.420 eV
Cr (atom 51 and its equivalents): n₀ = 4.3534, χ₀ = -0.5749 eV⁻¹, χ = -0.1397 eV⁻¹, U = 5.417 eV
Ir (atom 52 and its equivalents): n₀ = 7.2762, χ₀ = -0.4019 eV⁻¹, χ = -0.1633 eV⁻¹, U = 3.534 eV
Ir (atom 53 and its equivalents): n₀ = 7.3235, χ₀ = -0.4061 eV⁻¹, χ = -0.1654 eV⁻¹, U = 3.496 eV
Ir (atom 54 and its equivalents): n₀ = 7.3233, χ₀ = -0.4062 eV⁻¹, χ = -0.1654 eV⁻¹, U = 3.495 eV
Ir (atom 55 and its equivalents): n₀ = 7.2761, χ₀ = -0.4026 eV⁻¹, χ = -0.1634 eV⁻¹, U = 3.535 eV
(the other sites' lines are left out, though they count in each element's mean)

U by element, polymorph S2. The U used comes from the state before the last search, as the mean over that element's sites, and the last column is how far it moves when recalculated in that search's lowest state
element  U used (eV)  from             change (eV)
Cr       5.43         linear response  -0.01
Ir       3.57         linear response  -0.01

Occupation-matrix control in r²SCAN+U, polymorph S2, Cr with 2 electrons: 12 of 12 starts converged, and the lowest 12 end within 1 meV an ion of each other
above lowest (eV an ion)  gap (eV)  moments (μB)
0.0000                    1.03      O |m| 0.00 to 0.20 Cr |m| 0.00 to 0.00 Ir |m| 0.48 to 0.49

Occupation-matrix control in r²SCAN+U, polymorph S2, Ir with 5 electrons: 5 of 5 starts converged (the shell has 1 high-spin filling), and the lowest 5 are listed
start                        above lowest (eV an ion)  gap (eV)  moments (μB)
↑ xz yz xy, ↓ yz xy          0.0000                    1.17      O |m| 0.00 to 0.17 Cr |m| 0.00 to 0.00 Ir |m| 0.42 to 0.53
↑ xz yz xy, ↓ xz yz          0.0487                    0.25      O |m| 0.00 to 0.22 Cr |m| 0.00 to 0.00 Ir |m| 0.36 to 0.58
↑ z2 xz yz xy, ↓ yz          0.0503                    0.36      O |m| 0.00 to 0.21 Cr |m| 0.00 to 0.00 Ir |m| 0.43 to 0.48
↑ z2 xz yz x2-y2 xy, ↓ none  0.0649                    0.25      O |m| 0.00 to 0.23 Cr |m| 0.00 to 0.00 Ir |m| 0.12 to 0.73
↑ z2 xz yz xy, ↓ xz          0.0819                    0.42      O |m| 0.00 to 0.20 Cr |m| 0.00 to 0.00 Ir |m| 0.44 to 0.57

U-ramping in r²SCAN+U, polymorph S2
share of U  E (eV)         gap (eV)
0           -152005.7204   0.077
0.1         -152000.73932  0.0
0.2         -151995.75208  0.0
0.4         -151985.78796  0.0
0.6         -151975.97291  0.0
0.8         -151966.24512  0.0
1           -151956.65748  0.0

The routes to the ground state at that U, polymorph S2. Each is named for its start, which the run is free to leave. The fillings tried have the nominal charge's count of electrons, or one within an electron of it. Where none of them beat the state that the search began with, an element's lowest filling is that state's
route                          E (eV)         gap (eV)  moments (μB)
lowest of all                  -151956.99316  1.165     O |m| 0.00 to 0.17 Cr -0.00,-0.00,+0.00,-0.00 Ir +0.53,+0.48,+0.48,+0.53,+0.48,+0.42,+0.42,+0.48
each element's lowest filling  -151956.99314  1.167     O |m| 0.00 to 0.17 Cr +0.00,-0.00,+0.00,-0.00 Ir +0.53,+0.48,+0.48,+0.53,+0.48,+0.42,+0.42,+0.48
Our code's search              -151956.99313  1.165     O |m| 0.00 to 0.17 Cr -0.00,+0.00,+0.00,-0.00 Ir -0.53,+0.48,+0.48,-0.53,+0.48,-0.42,-0.42,+0.48
U-ramping                      -151956.65748  0.0       O |m| 0.00 to 0.21 Cr -0.00,+0.00,-0.00,-0.00 Ir +0.48,+0.48,+0.48,+0.48,+0.48,+0.35,-0.49,+0.48

Unlike fillings after relaxation of the cell and atoms in r²SCAN+U+D4, polymorph S2. The spin orders are calculated on filling 2
state      atoms  volume (Å³ an atom)  space group  E (eV)         gap (eV)  moments (μB)
filling 1  60     18.012               P1           -151961.04932  1.346     O |m| 0.00 to 0.20 Cr +0.00,+0.00,+0.00,+0.00 Ir +0.47,+0.43,+0.45,+0.47,+0.50,+0.47,+0.48,+0.51
filling 2  60     18.012               P1           -151961.04934  1.346     O |m| 0.00 to 0.20 Cr +0.00,+0.00,+0.00,+0.00 Ir +0.47,+0.43,+0.45,+0.47,+0.50,+0.47,+0.48,+0.51

The primitive cell to which the supercells and wavevectors below refer, and its spins, polymorph S2
a =   7.1717   0.0225   0.0091  (Å; length 7.172)
b =   0.9601   7.1541   0.0278  (Å; length 7.218)
c =   1.1683   1.1011  21.0783  (Å; length 21.139)
element  fractional position   moment (μB)
Ir       0.4007 0.9233 0.5003  +0.47
Ir       0.0255 0.5380 0.9972  +0.43
Ir       0.5278 0.0345 0.0016  +0.45
Ir       0.9199 0.4064 0.4949  +0.47
Ir       0.2299 0.7817 0.9961  +0.50
Ir       0.1240 0.6478 0.4970  +0.47
Ir       0.6425 0.1274 0.5024  +0.48
Ir       0.7706 0.2393 0.0030  +0.51

Collinear spin orders in r²SCAN+U, polymorph S2: the lowest 14 of 34, each against parallel spins in its own supercell (rows of the matrix on the primitive cell)
supercell    spins             above parallel (meV a primitive cell)  gap (eV)
110/020/001  dduudduuuudduudd  -1.669                                 1.40
110/020/001  duuuuduuuuuduudu  -0.920                                 1.35
110/020/001  uuduuuududuuduuu  -0.751                                 1.35
100/010/001  udduduud          -0.001                                 1.35
100/010/001  ududdduu          7.412                                  1.51
100/010/001  uuddudud          7.412                                  1.51
110/020/001  uuuuudduddddduud  7.937                                  1.50
110/020/001  duuduuuuuddudddd  7.938                                  1.50
100/011/002  dduddduuuudduudd  21.286                                 1.42
101/010/002  udddduudduuuuudu  25.430                                 1.48
100/010/001  udduduuu          34.147                                 1.35
100/010/001  ududddud          39.626                                 1.48
101/010/002  ddududduuuduuuud  62.976                                 1.39
101/010/002  dudduuududdudddu  67.327                                 1.49

The order that is called the lowest from here on, polymorph S2
dduudduuuudduudd in 110/020/001

Heisenberg fit, E = −Σ J s·s′ over pairs of unit spins within 11.0 Å, polymorph S2: 34 orders, rms energy 95.025 meV, rms miss of an order that is left out 3.871 meV
pair   distance (Å)  pairs a cell  J (meV)         error (meV)
Ir–Ir  2.43–2.44     4             20.294          0.245
Ir–Ir  3.00–3.01     4             1.486           0.263
Ir–Ir  4.34–4.34     1             -0.456          0.706
Ir–Ir  4.55–4.70     3             -0.017          0.291
Ir–Ir  4.76–4.91     3             -0.235          0.294
Ir–Ir  5.11–5.31     5             -0.008          0.224
Ir–Ir  5.32–5.52     16            -0.136          0.118
Ir–Ir  5.74–5.77     4             0.191           0.222
Ir–Ir  7.17–7.22     16            -0.027          0.055
Ir–Ir  7.84–7.86     4             not determined
Ir–Ir  8.42–8.43     4             not determined
Ir–Ir  9.04–9.23     6             not determined
Ir–Ir  9.28–9.46     10            not determined
Ir–Ir  9.53–9.70     11            not determined
Ir–Ir  9.73–9.92     7             not determined
Ir–Ir  9.94–10.11    5             not determined
Ir–Ir  10.14–10.14   1             not determined
Ir–Ir  10.48–10.67   10            not determined
Ir–Ir  10.71–10.91   24            not determined
Ir–Ir  10.91–11.00   5             not determined

Our DFT code, HSE06, polymorph S2, the lowest order, run in supercell 110/020/001
Crystal: 120 atoms, lattice volume = 2161.453 Å³
Magnetization: 0.0000 μB (528.0000 up, 528.0000 down)
Absolute magnetization: 17.4855 μB (∫|ρ↑−ρ↓|, with the PAW one-centre terms)
E sigma→0 (E₀):  -303544.085177 eV

Our DFT code, HSE06, polymorph S2, a rival (duuuuduuuuuduudu in 110/020/001), run in supercell 110/020/001
Crystal: 120 atoms, lattice volume = 2161.453 Å³
Magnetization: 8.0000 μB (532.0000 up, 524.0000 down)
Absolute magnetization: 17.4910 μB (∫|ρ↑−ρ↓|, with the PAW one-centre terms)
E sigma→0 (E₀):  -303544.082583 eV

That rival above the lowest order, polymorph S2. It is the closest among the orders that fit one supercell with the lowest, kept their moments before the hybrid and differ from it in the fitted pairs' alignments. The hybrid's difference is rounded to a hundredth of a meV
functional  meV a primitive cell
r²SCAN+U    0.750
HSE06       1.300

Classical Monte Carlo on the fitted couplings, without anisotropy, polymorph S2. Those that aren't determined keep the damped fit's own values. The order parameter m is the root of the spins' share in their strongest wavevector, and the other columns are the largest cell's. χ is from the net moment's mean square with nothing subtracted, so in a cell with a net moment it grows with the cell
T (K)  m, 576 spins  m, 1024 spins  m, 4608 spins  C (k_B a spin)  χ (μB/T a spin)  net moment / saturation  wavevector
2.07   0.895         0.879          0.877          0.95            0.00872          0.008                    0.5 0.5 0
2.75   0.849         0.849          0.828          0.98            0.00761          0.009                    0.5 0.5 0
3.65   0.787         0.787          0.767          0.87            0.00785          0.010                    0.5 0.5 0
4.84   0.705         0.683          0.661          1.14            0.00929          0.013                    0.5 0.5 0
5.98   0.555         0.559          0.397          1.19            0.00924          0.014                    0.5 0.5 0
7.94   0.326         0.262          0.154          0.99            0.01             0.017                    0.5 0.5 0.25
10     0.267         0.218          0.120          0.87            0.00809          0.017                    0.417 0.5 0.25
13     0.238         0.190          0.101          0.69            0.00772          0.019                    0.417 0.5 0.75

Peaks in that Monte Carlo, polymorph S2
spins  peak of m's variance (K)  maximum of smoothed C (K)  its height (k_B a spin)
576    6.37                      6.42                       1.32
1024   6.78                      6.42                       1.30
4608   6.87                      5.58                       1.29
peak of m's variance for 8 sets of couplings drawn from the fit's errors, each cooled through half as many temperatures, 576 spins (K): 4.77, 5.01, 8.57, 7.83, 5.76, 2.63, 3.9, 5.97
their standard deviation (K): 1.95
m at the lowest temperature (1.8 K), from the smallest cell to the largest: 0.905, 0.898, 0.891
the largest cell's strongest wavevector at the 21 temperatures below the peak: 0.5 0.5 0 at 20; 0.5 0.5 0.25 at 1
its highest m there: 0.891

The lowest order after its own relaxation in r²SCAN+U+D4, polymorph S2. A supercell has its own k-mesh, so this energy doesn't compare with the primitive cell's
state         atoms  volume (Å³ an atom)  space group  E (eV)         gap (eV)  moments (μB)
lowest order  120    18.012               P1           -303922.10294  1.396     O |m| 0.00 to 0.20 Cr +0.00,-0.00,+0.00,+0.00,-0.00,+0.00,-0.00,-0.00 Ir |m| 0.43 to 0.51



Our DFT code, the lowest of the runs with spin–orbit coupling, polymorph S2. Fully relativistic potentials give this energy a zero of its own.
r²SCAN+U gives a shell that isn't half full too little orbital moment, in an f shell by several times, so its orbital and total moments here are unreliable
Magnetization: |M| = 0.0000 μB,  M = (-0.0000, -0.0000, -0.0000) μB
E sigma→0 (E₀):  -303492.614434 eV
--- Hubbard shell moments (per corrected site; Tr N in electrons; μ in μ_B) ---
  shell 0 (Cr): Tr N=4.3508  μ_S=(-0.0000, -0.0001, -0.0001)  μ_L=(+0.0000, -0.0000, -0.0000)  μ=(+0.0000, -0.0002, -0.0001)
  shell 1 (Cr): Tr N=4.3503  μ_S=(-0.0002, -0.0001, -0.0001)  μ_L=(+0.0000, +0.0000, -0.0000)  μ=(-0.0002, -0.0000, -0.0002)
  shell 2 (Cr): Tr N=4.3520  μ_S=(+0.0002, +0.0001, +0.0000)  μ_L=(+0.0000, -0.0000, -0.0000)  μ=(+0.0002, +0.0001, +0.0000)
  shell 3 (Cr): Tr N=4.3531  μ_S=(+0.0001, +0.0001, +0.0002)  μ_L=(-0.0000, +0.0000, -0.0001)  μ=(+0.0001, +0.0002, +0.0001)
  shell 4 (Ir): Tr N=7.2791  μ_S=(-0.4553, -0.4017, -0.4103)  μ_L=(-0.1762, -0.1338, -0.2235)  μ=(-0.6315, -0.5355, -0.6337)
  (the other shells' lines are left out)

Our DFT code, high-frequency dielectric tensor by linear response in HSE06, polymorph S2, and the hybrid's share of exact exchange
  4.886    2.062   -0.002
  2.062    4.369    0.001
 -0.002    0.001    2.725
3 / trace = 3 / 11.980 = 0.25
Our DFT code warned that the k-mesh looks too coarse for this response.

### Limits

An order is the lowest only among the collinear ones that were tried, and on the one state of the open shells that they started from. Any temperature is for classical spins with fitted couplings. For an open f shell that isn't half filled, those leave out the shell's large anisotropy, and the temperature is no prediction.

## Charges and bonding of K4CrIr2O8 in polymorph S2

It is one ordered structure, in space group Cm.

Bader's analysis divides space at the surfaces across which the electron density has no gradient, so that each nucleus has a basin. The basins were found in the density of all electrons, rebuilt from the projector-augmented waves, with the weights of Yu and Trinkle in critic2. The smooth valence density was then added up in them, since a grid can't resolve the cusps at the nuclei.

The cell has 60 atoms, and these vectors in Å, which fix the axes x, y and z and all fractional coordinates: a₁ = (7.1648, 0.0016, 0.0051); a₂ = (0.9385, 7.1038, 0.0024); a₃ = (1.1528, 1.0178, 20.9057). The density is that of r²SCAN+rVV10 in VASP at 600 eV, on a 4×4×1 mesh of k-points, and is tabulated on a grid of 108×108×300 points. A Hubbard U − J of 2.1 eV on the d shell of Ir is added, as calculated in VASP for this composition, chosen within the range tried to match HSE06's moment, and the structure is kept as it was relaxed, without a U and with the relaxation's own spins. That relaxation ended with no gap. The spins were started in the lowest collinear order that a search with its own U found for this cell, but didn't keep to that. In μB, within spheres, the atoms that began with a moment ended with these: Ir 0.00, +0.15, -0.30, 0.00, -0.17, 0.00, 0.00, -0.18. No other start was run here, so this need not be the lowest state. Another run from that start ended 0.88 eV per cell lower, at E0 = -879.67199 eV, so this one has probably filled other orbitals of an open shell than the lowest state does.

```
       N       E                     dE             d eps       ncg     rms          rms(c)
DAV:   1     0.132604835108E+05    0.13260E+05   -0.24871E+05 14295   0.190E+03
DAV:   2     0.192906114068E+04   -0.11331E+05   -0.10980E+05 22065   0.997E+02
DAV:   3    -0.772252112964E+03   -0.27013E+04   -0.25628E+04 26370   0.533E+02
DAV:   4    -0.119708081760E+04   -0.42483E+03   -0.40321E+03 26400   0.220E+02
DAV:   5    -0.125785269555E+04   -0.60772E+02   -0.57217E+02 26400   0.102E+02
DAV:   6    -0.127133335841E+04   -0.13481E+02   -0.12681E+02 26400   0.352E+01    0.213E+02
DAV:   7    -0.885275171178E+03    0.38606E+03   -0.36701E+02 22860   0.852E+01    0.148E+02
DAV:   8    -0.902121162006E+03   -0.16846E+02   -0.68851E+02 24120   0.932E+01    0.134E+02
DAV:   9    -0.913869416198E+03   -0.11748E+02   -0.21937E+02 25470   0.414E+01    0.133E+02
DAV:  10    -0.902635574256E+03    0.11234E+02   -0.25373E+01 25815   0.155E+01    0.110E+02
DAV:  11    -0.883350576822E+03    0.19285E+02   -0.10876E+02 22500   0.222E+01    0.652E+01
DAV:  12    -0.880026295378E+03    0.33243E+01   -0.39991E+01 24195   0.252E+01    0.316E+01
DAV:  13    -0.882369636311E+03   -0.23433E+01   -0.62448E+01 24960   0.126E+01    0.255E+01
DAV:  14    -0.879167109590E+03    0.32025E+01   -0.14023E+01 24360   0.802E+00    0.130E+01
DAV:  15    -0.879150598037E+03    0.16512E-01   -0.14571E+00 24285   0.383E+00    0.890E+00
DAV:  16    -0.879054582160E+03    0.96016E-01   -0.49365E-01 24930   0.301E+00    0.647E+00
DAV:  17    -0.878947299127E+03    0.10728E+00   -0.53856E-01 23835   0.265E+00    0.504E+00
DAV:  18    -0.878923625635E+03    0.23673E-01   -0.24264E-01 23910   0.178E+00    0.433E+00
DAV:  19    -0.878950719898E+03   -0.27094E-01   -0.10166E-01 24855   0.853E-01    0.429E+00
DAV:  20    -0.878966513578E+03   -0.15794E-01   -0.21732E-02 24105   0.325E-01    0.447E+00
DAV:  21    -0.878937460481E+03    0.29053E-01   -0.11026E-02 19545   0.225E-01    0.413E+00
DAV:  22    -0.878948246515E+03   -0.10786E-01   -0.94446E-02 20865   0.740E-01    0.376E+00
DAV:  23    -0.878969121372E+03   -0.20875E-01   -0.22024E-02 23175   0.378E-01    0.389E+00
DAV:  24    -0.878958782020E+03    0.10339E-01   -0.24442E-03 22260   0.152E-01    0.383E+00
DAV:  25    -0.878910134174E+03    0.48648E-01   -0.97071E-02 20895   0.527E-01    0.342E+00
DAV:  26    -0.878894654465E+03    0.15480E-01   -0.21611E-01 22845   0.585E-01    0.336E+00
DAV:  27    -0.878900433104E+03   -0.57786E-02   -0.12147E-02 21735   0.280E-01    0.340E+00
DAV:  28    -0.878876557900E+03    0.23875E-01   -0.62893E-02 21570   0.327E-01    0.379E+00
DAV:  29    -0.878876186107E+03    0.37179E-03   -0.54730E-03 23040   0.167E-01    0.375E+00
DAV:  30    -0.878863946767E+03    0.12239E-01   -0.28818E-02 21810   0.266E-01    0.373E+00
DAV:  31    -0.878844885355E+03    0.19061E-01   -0.10133E-01 22590   0.566E-01    0.334E+00
DAV:  32    -0.878840559344E+03    0.43260E-02   -0.41089E-02 24570   0.326E-01    0.315E+00
DAV:  33    -0.878841220477E+03   -0.66113E-03   -0.60354E-03 22995   0.131E-01    0.300E+00
DAV:  34    -0.878840995523E+03    0.22495E-03   -0.18478E-02 22965   0.250E-01    0.303E+00
DAV:  35    -0.878842970534E+03   -0.19750E-02   -0.44834E-03 23415   0.118E-01    0.303E+00
DAV:  36    -0.878834878874E+03    0.80917E-02   -0.20220E-02 21915   0.243E-01    0.304E+00
DAV:  37    -0.878832257219E+03    0.26217E-02   -0.97700E-02 21555   0.619E-01    0.242E+00
DAV:  38    -0.878838209609E+03   -0.59524E-02   -0.36129E-02 22755   0.366E-01    0.211E+00
DAV:  39    -0.878836569396E+03    0.16402E-02   -0.43407E-03 22335   0.185E-01    0.210E+00
DAV:  40    -0.878834237052E+03    0.23323E-02   -0.54431E-03 21165   0.102E-01    0.200E+00
DAV:  41    -0.878830508203E+03    0.37288E-02   -0.23303E-02 19875   0.148E-01    0.186E+00
DAV:  42    -0.878828323863E+03    0.21843E-02   -0.29584E-02 21930   0.404E-01    0.167E+00
DAV:  43    -0.878832941382E+03   -0.46175E-02   -0.30993E-02 23265   0.304E-01    0.157E+00
DAV:  44    -0.878833200972E+03   -0.25959E-03   -0.16596E-03 21735   0.114E-01    0.157E+00
DAV:  45    -0.878833243825E+03   -0.42853E-04   -0.17610E-03 20790   0.109E-01    0.154E+00
DAV:  46    -0.878832271733E+03    0.97209E-03   -0.30981E-03 21615   0.116E-01    0.156E+00
DAV:  47    -0.878832164711E+03    0.10702E-03   -0.39224E-04 21660   0.582E-02    0.159E+00
DAV:  48    -0.878831740663E+03    0.42405E-03   -0.29162E-03 19500   0.912E-02    0.157E+00
DAV:  49    -0.878833914835E+03   -0.21742E-02   -0.38381E-02 21465   0.286E-01    0.183E+00
DAV:  50    -0.878835093700E+03   -0.11789E-02   -0.11106E-01 21975   0.616E-01    0.259E+00
DAV:  51    -0.878839565407E+03   -0.44717E-02   -0.50047E-02 23340   0.431E-01    0.258E+00
DAV:  52    -0.878842126348E+03   -0.25609E-02   -0.21314E-02 23025   0.329E-01    0.254E+00
DAV:  53    -0.878839829886E+03    0.22965E-02   -0.23315E-02 23430   0.247E-01    0.244E+00
DAV:  54    -0.878839663767E+03    0.16612E-03   -0.94255E-03 22125   0.126E-01    0.241E+00
DAV:  55    -0.878839934880E+03   -0.27111E-03   -0.87851E-04 22035   0.579E-02    0.240E+00
DAV:  56    -0.878840013442E+03   -0.78562E-04   -0.38180E-05 14145   0.205E-02    0.239E+00
DAV:  57    -0.878840407905E+03   -0.39446E-03   -0.15760E-03 20865   0.699E-02    0.219E+00
DAV:  58    -0.878840405859E+03    0.20462E-05   -0.21996E-04 17310   0.327E-02    0.221E+00
DAV:  59    -0.878840201243E+03    0.20462E-03   -0.53070E-04 19845   0.415E-02    0.228E+00
DAV:  60    -0.878840916084E+03   -0.71484E-03   -0.11389E-02 18660   0.161E-01    0.228E+00
DAV:  61    -0.878840688185E+03    0.22790E-03   -0.72219E-04 20250   0.693E-02    0.227E+00
DAV:  62    -0.878842496029E+03   -0.18078E-02   -0.80388E-03 20130   0.127E-01    0.207E+00
DAV:  63    -0.878841854859E+03    0.64117E-03   -0.70873E-03 18810   0.116E-01    0.210E+00
DAV:  64    -0.878840624304E+03    0.12306E-02   -0.70550E-03 16800   0.107E-01    0.210E+00
DAV:  65    -0.878841198804E+03   -0.57450E-03   -0.71183E-03 17970   0.133E-01    0.210E+00
DAV:  66    -0.878840944564E+03    0.25424E-03   -0.22402E-03 17700   0.704E-02    0.202E+00
DAV:  67    -0.878840808970E+03    0.13559E-03   -0.21463E-02 18315   0.263E-01    0.181E+00
DAV:  68    -0.878838068020E+03    0.27409E-02   -0.32044E-02 22485   0.228E-01    0.160E+00
DAV:  69    -0.878839095114E+03   -0.10271E-02   -0.84625E-03 21990   0.181E-01    0.146E+00
DAV:  70    -0.878839708630E+03   -0.61352E-03   -0.83176E-03 21765   0.145E-01    0.126E+00
DAV:  71    -0.878839396720E+03    0.31191E-03   -0.16329E-03 21030   0.756E-02    0.127E+00
DAV:  72    -0.878837281947E+03    0.21148E-02   -0.12638E-02 19365   0.156E-01    0.111E+00
DAV:  73    -0.878832935100E+03    0.43468E-02   -0.31538E-02 21960   0.228E-01    0.112E+00
DAV:  74    -0.878832954723E+03   -0.19623E-04   -0.24065E-02 21990   0.253E-01    0.118E+00
DAV:  75    -0.878833068842E+03   -0.11412E-03   -0.13418E-02 23145   0.198E-01    0.133E+00
DAV:  76    -0.878833834460E+03   -0.76562E-03   -0.87596E-03 21900   0.178E-01    0.129E+00
DAV:  77    -0.878834158199E+03   -0.32374E-03   -0.88066E-03 23250   0.187E-01    0.111E+00
DAV:  78    -0.878834931698E+03   -0.77350E-03   -0.44558E-03 22275   0.117E-01    0.897E-01
DAV:  79    -0.878835642134E+03   -0.71044E-03   -0.53126E-03 22890   0.115E-01    0.755E-01
DAV:  80    -0.878836479034E+03   -0.83690E-03   -0.41070E-03 22500   0.906E-02    0.723E-01
DAV:  81    -0.878835809092E+03    0.66994E-03   -0.18837E-03 17775   0.644E-02    0.775E-01
DAV:  82    -0.878835271725E+03    0.53737E-03   -0.19235E-03 20010   0.734E-02    0.815E-01
DAV:  83    -0.878834877834E+03    0.39389E-03   -0.73676E-03 17835   0.884E-02    0.962E-01
DAV:  84    -0.878834340614E+03    0.53722E-03   -0.80850E-03 21015   0.121E-01    0.817E-01
DAV:  85    -0.878834174884E+03    0.16573E-03   -0.61890E-03 21120   0.108E-01    0.801E-01
DAV:  86    -0.878834233303E+03   -0.58419E-04   -0.39991E-03 21750   0.948E-02    0.681E-01
DAV:  87    -0.878834388634E+03   -0.15533E-03   -0.28855E-03 20820   0.753E-02    0.571E-01
DAV:  88    -0.878834453946E+03   -0.65312E-04   -0.10452E-03 19860   0.556E-02    0.591E-01
DAV:  89    -0.878834489878E+03   -0.35932E-04   -0.26380E-04 16590   0.306E-02    0.573E-01
DAV:  90    -0.878834554740E+03   -0.64862E-04   -0.32798E-04 15555   0.340E-02    0.566E-01
DAV:  91    -0.878834535454E+03    0.19286E-04   -0.85862E-05 11250   0.274E-02    0.579E-01
DAV:  92    -0.878834509769E+03    0.25685E-04   -0.34067E-04 16395   0.401E-02    0.556E-01
DAV:  93    -0.878834545500E+03   -0.35731E-04   -0.45852E-04 18480   0.357E-02    0.501E-01
DAV:  94    -0.878834585826E+03   -0.40325E-04   -0.31471E-04 17475   0.341E-02    0.470E-01
DAV:  95    -0.878834602614E+03   -0.16788E-04   -0.75969E-04 18510   0.453E-02    0.486E-01
DAV:  96    -0.878834647950E+03   -0.45336E-04   -0.49482E-04 19200   0.420E-02    0.471E-01
DAV:  97    -0.878834696394E+03   -0.48444E-04   -0.25989E-04 15765   0.327E-02    0.474E-01
DAV:  98    -0.878834780484E+03   -0.84090E-04   -0.31923E-04 17610   0.355E-02    0.456E-01
DAV:  99    -0.878834780354E+03    0.13009E-06   -0.18507E-05 10305   0.238E-02
   1 F= -.87883478E+03 E0= -.87879413E+03  d E =-.812944E-01  mag=    -0.9064
```

This is critic2's table, with the atoms in order of atomic number. Volumes are in bohr³, each of 0.14818 Å³. The last column has the valence electrons in each basin, and the columns cp, ncp and mult, which label the sites, aren't used. Nor are Pop and Lap, the sums of the whole density and its Laplacian, which the cusps spoil.

```
* Integrated atomic properties
# Integrable properties 1 to 4
# Id   cp   ncp   Name  Z   mult     Volume            Pop             Lap          electrons
  1    1    1      O    8   --   9.98773903E+01  8.97971798E+00  9.73950898E-02  7.01669676E+00
  2    2    2      O    8   --   1.03863149E+02  8.92055068E+00  3.48482716E+00  6.93989338E+00
  3    3    3      O    8   --   1.19885414E+02  8.90957401E+00 -4.05521627E+00  6.94120545E+00
  4    4    4      O    8   --   1.13696897E+02  8.91924164E+00  2.26959984E-01  6.97728739E+00
  5    5    5      O    8   --   1.05476803E+02  8.97210845E+00 -8.26043988E-02  6.94478139E+00
  6    6    6      O    8   --   9.92987304E+01  8.99059884E+00  2.55542973E-01  7.00215106E+00
  7    7    7      O    8   --   1.29232545E+02  8.96892811E+00  1.30943002E-01  6.98831038E+00
  8    8    8      O    8   --   1.19815907E+02  9.02750191E+00  1.12888324E+00  6.94296761E+00
  9    9    9      O    8   --   1.00170295E+02  8.99074281E+00  1.86621919E-01  7.02217879E+00
  10   10   10     O    8   --   1.05034177E+02  8.96213976E+00  2.51883824E-01  6.93721918E+00
  11   11   11     O    8   --   1.19791037E+02  8.98229519E+00  1.05118141E+00  6.94285968E+00
  12   12   12     O    8   --   1.13896666E+02  8.98397166E+00  5.62487734E-01  6.97123974E+00
  13   13   13     O    8   --   1.03895814E+02  8.89680044E+00  3.21284636E+00  6.94008251E+00
  14   14   14     O    8   --   9.99526265E+01  8.97848250E+00  1.41225806E-01  7.01688603E+00
  15   15   15     O    8   --   1.30451701E+02  9.02824183E+00  3.19624690E-01  6.98777265E+00
  16   16   16     O    8   --   1.19908751E+02  8.90020537E+00 -4.36992678E+00  6.94100105E+00
  17   17   17     O    8   --   9.82427122E+01  8.99083468E+00  7.12345576E-01  6.97042981E+00
  18   18   18     O    8   --   1.09731999E+02  9.09053925E+00  5.45507675E-02  6.99903033E+00
  19   19   19     O    8   --   1.20744237E+02  8.91498236E+00 -3.75010963E-01  6.94379725E+00
  20   20   20     O    8   --   1.14053958E+02  8.99652209E+00  3.78008214E-03  6.96825395E+00
  21   21   21     O    8   --   9.98717880E+01  8.97518596E+00  7.72935687E-01  7.01546860E+00
  22   22   22     O    8   --   1.04236490E+02  8.89057148E+00  5.39833718E+00  6.93839874E+00
  23   23   23     O    8   --   1.32930675E+02  8.98721739E+00  6.80496777E-02  6.97919285E+00
  24   24   24     O    8   --   1.19720536E+02  8.89075988E+00  2.60362869E-02  6.94082835E+00
  25   25   25     O    8   --   1.04136521E+02  8.91153027E+00  5.53202877E+00  6.93808343E+00
  26   26   26     O    8   --   9.98769776E+01  8.97568862E+00  7.10973388E-01  7.01557660E+00
  27   27   27     O    8   --   1.19715187E+02  8.89360941E+00  1.11541542E-01  6.94039607E+00
  28   28   28     O    8   --   1.14777369E+02  8.94337677E+00  5.64641561E-02  6.98518678E+00
  29   29   29     O    8   --   1.09035197E+02  9.07586284E+00  3.25620544E-02  6.98385846E+00
  30   30   30     O    8   --   9.83555100E+01  9.00234814E+00  1.15054260E+00  6.97329265E+00
  31   31   31     O    8   --   1.28585674E+02  9.08061860E+00  3.99442582E-01  6.98505716E+00
  32   32   32     O    8   --   1.20743143E+02  8.90739069E+00 -2.79760740E-01  6.94390004E+00
  33   33   33     K    19  --   1.37221662E+02  1.79421145E+01 -1.93562461E+00  8.12603152E+00
  34   34   34     K    19  --   1.37364622E+02  1.77028176E+01  1.83457409E-01  8.12644508E+00
  35   35   35     K    19  --   1.33532210E+02  1.85107976E+01  2.01494600E-01  8.14441781E+00
  36   36   36     K    19  --   1.37005992E+02  1.79971422E+01 -3.16086896E-02  8.14779367E+00
  37   37   37     K    19  --   1.35110042E+02  1.77794180E+01  1.19354883E-01  8.14211762E+00
  38   38   38     K    19  --   1.37369868E+02  1.77234158E+01  2.34122082E-01  8.12643077E+00
  39   39   39     K    19  --   1.38918464E+02  1.82219623E+01 -1.56540107E-01  8.14482676E+00
  40   40   40     K    19  --   1.37175054E+02  1.83005107E+01 -1.43352792E+00  8.12653548E+00
  41   41   41     K    19  --   1.37915774E+02  1.86889112E+01 -6.89310877E+00  8.12491187E+00
  42   42   42     K    19  --   1.38539449E+02  1.76021699E+01 -1.23625556E+00  8.12740336E+00
  43   43   43     K    19  --   1.34931642E+02  1.76464768E+01  8.40961209E-03  8.14242150E+00
  44   44   44     K    19  --   1.40341117E+02  1.77205902E+01 -2.52017209E-01  8.14596503E+00
  45   45   45     K    19  --   1.32672014E+02  1.74310152E+01  1.75815456E-02  8.14786287E+00
  46   46   46     K    19  --   1.38553302E+02  1.76242111E+01 -8.86788050E-01  8.12700207E+00
  47   47   47     K    19  --   1.36240817E+02  1.78843704E+01  1.44231944E-01  8.14902106E+00
  48   48   48     K    19  --   1.37906871E+02  1.86340031E+01 -6.76239946E+00  8.12492678E+00
  49   49   49     Cr   24  --   5.07696216E+01  2.07740527E+01  1.81516291E-01  1.19014990E+01
  50   50   50     Cr   24  --   5.08008984E+01  2.34947956E+01  5.40400802E-02  1.19008914E+01
  51   51   51     Cr   24  --   5.07207859E+01  2.09826482E+01 -4.41195473E-02  1.19022086E+01
  52   52   52     Cr   24  --   5.06084407E+01  2.11315978E+01  2.94316043E-02  1.19041554E+01
  53   53   53     Ir   77  --   1.51208151E+02  7.64664329E+01 -3.34325089E+00  1.59034970E+01
  54   54   54     Ir   77  --   1.35945774E+02  8.28780444E+01  2.93668314E+00  1.59538475E+01
  55   55   55     Ir   77  --   1.35913435E+02  8.09284220E+01  1.63844058E+00  1.59544189E+01
  56   56   56     Ir   77  --   1.51309777E+02  7.68713965E+01 -1.78980698E+00  1.59027681E+01
  57   57   57     Ir   77  --   1.65017536E+02  8.84327646E+01 -2.39303118E+00  1.58309048E+01
  58   58   58     Ir   77  --   1.51313751E+02  1.44583939E+02  3.25369427E+00  1.59017918E+01
  59   59   59     Ir   77  --   1.51389847E+02  1.43113074E+02  2.62467892E+00  1.59012995E+01
  60   60   60     Ir   77  --   1.65198286E+02  8.15058105E+01 -1.38655237E+00  1.58353215E+01
------------------------------------------------------------------------------------------------
  Sum                            7.18000108E+03  1.43551104E+03 -1.65352843E-10  5.28000001E+02
```

critic2 took 9.5 s, reading the grids included, with 16 threads (Intel(R) Xeon(R) Processor).

The basins hold 528.000 of the cell's 528 valence electrons, and fill 1063.97 of its 1063.97 Å³. An atom's charge is the valence count that the calculation gives it, less the electrons N in its basin. Its radius is that of a sphere of the basin's volume.

The moments are sums of VASP's spin density in soft-edged spheres round the atoms, as large as can be without overlapping (radii O 0.74 Å, Ir 0.88 Å). They miss the spin between the spheres, so they can lie below VASP's projected moments.

| Site | Atoms | Fractional position | Valence | N | Charge (e) | Volume (Å³) | Radius (Å) | Moment in a sphere (μB) |
| --- | --- | --- | --- | --- | --- | --- | --- | --- |
| K1 | 2 | 0.217 0.794 0.177 | 9 | 8.126 | +0.874 | 20.33 | 1.69 | 0.00, 0.00 |
| K2 | 2 | 0.373 0.947 0.322 | 9 | 8.126 | +0.874 | 20.36 | 1.69 | 0.00, 0.00 |
| K3 | 1 | 0.684 0.692 0.101 | 9 | 8.144 | +0.856 | 19.79 | 1.68 | 0.00 |
| K4 | 1 | 0.890 0.898 0.392 | 9 | 8.148 | +0.852 | 20.30 | 1.69 | 0.00 |
| K5 | 1 | 0.466 0.475 0.399 | 9 | 8.142 | +0.858 | 20.02 | 1.68 | 0.00 |
| K6 | 1 | 0.270 0.278 0.104 | 9 | 8.145 | +0.855 | 20.59 | 1.70 | 0.00 |
| K7 | 2 | 0.100 0.676 0.676 | 9 | 8.125 | +0.875 | 20.44 | 1.70 | 0.00, 0.00 |
| K8 | 2 | 0.260 0.839 0.822 | 9 | 8.127 | +0.873 | 20.53 | 1.70 | 0.00, 0.00 |
| K9 | 1 | 0.572 0.581 0.598 | 9 | 8.142 | +0.858 | 19.99 | 1.68 | 0.00 |
| K10 | 1 | 0.758 0.767 0.895 | 9 | 8.146 | +0.854 | 20.80 | 1.71 | 0.00 |
| K11 | 1 | 0.348 0.357 0.896 | 9 | 8.148 | +0.852 | 19.66 | 1.67 | 0.00 |
| K12 | 1 | 0.150 0.158 0.605 | 9 | 8.149 | +0.851 | 20.19 | 1.69 | 0.00 |
| Cr1 | 1 | 0.774 0.782 0.249 | 14 | 11.902 | +2.098 | 7.52 | 1.22 | 0.00 |
| Cr2 | 1 | 0.381 0.390 0.249 | 14 | 11.901 | +2.099 | 7.53 | 1.22 | 0.00 |
| Cr3 | 1 | 0.655 0.664 0.748 | 14 | 11.902 | +2.098 | 7.52 | 1.22 | 0.00 |
| Cr4 | 1 | 0.262 0.271 0.748 | 14 | 11.904 | +2.096 | 7.50 | 1.21 | 0.00 |
| Ir1 | 2 | 0.400 0.926 0.498 | 17 | 15.903 | +1.097 | 22.41 | 1.75 | 0.00, 0.00 |
| Ir2 | 2 | 0.026 0.536 0.000 | 17 | 15.954 | +1.046 | 20.14 | 1.69 | +0.15, -0.30 |
| Ir3 | 2 | 0.230 0.778 0.000 | 17 | 15.833 | +1.167 | 24.47 | 1.80 | -0.17, -0.18 |
| Ir4 | 2 | 0.121 0.648 0.500 | 17 | 15.902 | +1.098 | 22.43 | 1.75 | 0.00, 0.00 |
| O1 | 2 | 0.799 0.265 0.439 | 6 | 7.017 | -1.017 | 14.81 | 1.52 | 0.00, 0.00 |
| O2 | 2 | 0.526 0.048 0.425 | 6 | 6.940 | -0.940 | 15.39 | 1.54 | 0.00, 0.00 |
| O3 | 2 | 0.275 0.567 0.289 | 6 | 6.941 | -0.941 | 17.77 | 1.62 | 0.00, 0.00 |
| O4 | 1 | 0.458 0.466 0.178 | 6 | 6.977 | -0.977 | 16.85 | 1.59 | 0.00 |
| O5 | 2 | 0.641 0.122 0.073 | 6 | 6.941 | -0.941 | 15.60 | 1.55 | -0.02, +0.15 |
| O6 | 2 | 0.358 0.910 0.060 | 6 | 7.012 | -1.012 | 14.78 | 1.52 | -0.19, -0.15 |
| O7 | 1 | 0.925 0.933 0.258 | 6 | 6.988 | -0.988 | 19.15 | 1.66 | 0.00 |
| O8 | 2 | 0.879 0.604 0.210 | 6 | 6.943 | -0.943 | 17.75 | 1.62 | 0.00, 0.00 |
| O9 | 1 | 0.697 0.706 0.320 | 6 | 6.971 | -0.971 | 16.88 | 1.59 | 0.00 |
| O10 | 1 | 0.230 0.238 0.240 | 6 | 6.988 | -0.988 | 19.33 | 1.66 | 0.00 |
| O11 | 2 | 0.669 0.137 0.926 | 6 | 6.972 | -0.972 | 14.57 | 1.52 | -0.12, -0.01 |
| O12 | 2 | 0.378 0.924 0.940 | 6 | 6.991 | -0.991 | 16.21 | 1.57 | -0.04, +0.18 |
| O13 | 2 | 0.154 0.447 0.788 | 6 | 6.944 | -0.944 | 17.89 | 1.62 | 0.00, 0.00 |
| O14 | 1 | 0.341 0.350 0.677 | 6 | 6.968 | -0.968 | 16.90 | 1.59 | 0.00 |
| O15 | 2 | 0.783 0.249 0.559 | 6 | 7.016 | -1.016 | 14.80 | 1.52 | 0.00, 0.00 |
| O16 | 2 | 0.514 0.007 0.572 | 6 | 6.938 | -0.938 | 15.44 | 1.54 | 0.00, 0.00 |
| O17 | 1 | 0.805 0.815 0.758 | 6 | 6.979 | -0.979 | 19.70 | 1.68 | 0.00 |
| O18 | 2 | 0.762 0.487 0.708 | 6 | 6.941 | -0.941 | 17.74 | 1.62 | 0.00, 0.00 |
| O19 | 1 | 0.577 0.586 0.819 | 6 | 6.985 | -0.985 | 17.01 | 1.60 | 0.00 |
| O20 | 1 | 0.111 0.120 0.737 | 6 | 6.985 | -0.985 | 19.05 | 1.66 | 0.00 |

For an error bar the charges were found again in r²SCAN+U with lighter settings: 500 eV, a 2×2×1 mesh, a grid of 90×90×250 points and no rVV10.

```
* Integrated atomic properties
# Integrable properties 1 to 4
# Id   cp   ncp   Name  Z   mult     Volume            Pop             Lap          electrons
  1    1    1      O    8   --   1.00432171E+02  9.05077460E+00 -4.46072328E-01  7.03070228E+00
  2    2    2      O    8   --   1.04128880E+02  8.86514624E+00 -1.53100397E-01  6.94690912E+00
  3    3    3      O    8   --   1.19846636E+02  9.01024555E+00  5.60019932E-01  6.93683040E+00
  4    4    4      O    8   --   1.13408097E+02  8.95270556E+00  3.04238970E-02  6.97032611E+00
  5    5    5      O    8   --   1.05975418E+02  9.00804184E+00 -4.15088414E-03  6.95437404E+00
  6    6    6      O    8   --   1.00338400E+02  9.21885107E+00 -8.39048795E-01  7.03192290E+00
  7    7    7      O    8   --   1.28995715E+02  8.95007257E+00 -5.09178614E-02  6.98332370E+00
  8    8    8      O    8   --   1.19669488E+02  8.87679630E+00 -6.07308750E-02  6.93672584E+00
  9    9    9      O    8   --   1.00334638E+02  9.20613884E+00 -1.84233937E-01  7.03212779E+00
  10   10   10     O    8   --   1.06006947E+02  8.90425662E+00 -1.40104967E-01  6.95412240E+00
  11   11   11     O    8   --   1.19651297E+02  8.87255565E+00 -3.17381582E-01  6.93656269E+00
  12   12   12     O    8   --   1.13703503E+02  8.95180343E+00  7.41008952E-02  6.96687011E+00
  13   13   13     O    8   --   1.04257573E+02  8.90450946E+00 -6.93527520E-01  6.94356627E+00
  14   14   14     O    8   --   1.00332477E+02  9.01676283E+00 -3.58821511E-01  7.02328328E+00
  15   15   15     O    8   --   1.30200905E+02  8.95117444E+00 -4.80985423E-01  6.98249995E+00
  16   16   16     O    8   --   1.19823253E+02  8.88277924E+00  1.84047786E-01  6.93627066E+00
  17   17   17     O    8   --   9.86027638E+01  8.89733625E+00  5.02345554E-02  6.97826880E+00
  18   18   18     O    8   --   1.10418094E+02  9.25026864E+00  1.16592421E-01  7.01073767E+00
  19   19   19     O    8   --   1.20597202E+02  9.08043351E+00 -2.22316859E-01  6.93763717E+00
  20   20   20     O    8   --   1.13865916E+02  8.88225225E+00  1.30889896E-01  6.96326435E+00
  21   21   21     O    8   --   1.00290067E+02  8.93401448E+00  4.86227598E-01  7.03047777E+00
  22   22   22     O    8   --   1.04510475E+02  8.94277478E+00 -2.96773267E-01  6.94662399E+00
  23   23   23     O    8   --   1.32600739E+02  8.86886028E+00 -3.62322381E-01  6.97388277E+00
  24   24   24     O    8   --   1.19682210E+02  8.93884700E+00  1.22815403E+00  6.93627792E+00
  25   25   25     O    8   --   1.03977709E+02  9.37772280E+00 -7.05169292E-01  6.93837895E+00
  26   26   26     O    8   --   1.00105894E+02  8.94129331E+00  2.37442421E-01  7.01974085E+00
  27   27   27     O    8   --   1.19666438E+02  9.00326984E+00  1.30728515E+00  6.93559832E+00
  28   28   28     O    8   --   1.14469906E+02  8.97529707E+00 -1.18273733E+00  6.97847103E+00
  29   29   29     O    8   --   1.10221788E+02  9.03996231E+00  1.76917403E-01  7.01041973E+00
  30   30   30     O    8   --   9.87325267E+01  8.90232066E+00  3.10910713E-01  6.97902373E+00
  31   31   31     O    8   --   1.28403478E+02  9.00802391E+00 -1.05272238E+00  6.98009352E+00
  32   32   32     O    8   --   1.20585162E+02  8.91604399E+00 -4.89654602E-01  6.93741099E+00
  33   33   33     K    19  --   1.37233950E+02  1.72489246E+01  8.06978959E-01  8.12571771E+00
  34   34   34     K    19  --   1.37481340E+02  1.71270486E+01 -8.04768090E-02  8.12614414E+00
  35   35   35     K    19  --   1.33562957E+02  1.74570760E+01 -7.05363485E-03  8.14338257E+00
  36   36   36     K    19  --   1.37028272E+02  2.19761309E+01  1.02465894E+00  8.14708324E+00
  37   37   37     K    19  --   1.35108701E+02  1.82229249E+01  4.60695580E-02  8.14130293E+00
  38   38   38     K    19  --   1.37450986E+02  1.70526053E+01 -7.55242068E-03  8.12596045E+00
  39   39   39     K    19  --   1.38994595E+02  1.90405045E+01  7.28032060E-01  8.14406954E+00
  40   40   40     K    19  --   1.37232211E+02  1.77746659E+01  1.92288270E-01  8.12568197E+00
  41   41   41     K    19  --   1.38081033E+02  2.26561989E+01  8.53450636E-02  8.12409608E+00
  42   42   42     K    19  --   1.38654413E+02  1.70002458E+01  4.52237297E-02  8.12694627E+00
  43   43   43     K    19  --   1.34981461E+02  1.70818242E+01 -1.93432416E-01  8.14167158E+00
  44   44   44     K    19  --   1.40406135E+02  1.92269801E+01  5.32419938E-01  8.14482852E+00
  45   45   45     K    19  --   1.32706381E+02  1.90394675E+01 -6.61305331E-01  8.14686425E+00
  46   46   46     K    19  --   1.38615564E+02  1.73355210E+01  3.64055540E-01  8.12690942E+00
  47   47   47     K    19  --   1.36344366E+02  1.75276987E+01  2.14952347E-01  8.14867298E+00
  48   48   48     K    19  --   1.38029846E+02  2.19419210E+01 -5.21167505E-01  8.12451905E+00
  49   49   49     Cr   24  --   5.11624959E+01  2.07126121E+01 -2.48009147E-02  1.19227675E+01
  50   50   50     Cr   24  --   5.12155519E+01  2.14748346E+01  1.67661889E-01  1.19221718E+01
  51   51   51     Cr   24  --   5.11188003E+01  2.50770254E+01  7.26711754E-01  1.19233809E+01
  52   52   52     Cr   24  --   5.10102455E+01  2.08561277E+01 -2.09515564E-01  1.19254395E+01
  53   53   53     Ir   77  --   1.50637217E+02  6.97434965E+01 -1.46155465E-01  1.58867766E+01
  54   54   54     Ir   77  --   1.34382291E+02  7.23206105E+01  9.45103093E-01  1.59041704E+01
  55   55   55     Ir   77  --   1.34408378E+02  7.23178072E+01 -2.97558586E-01  1.59040566E+01
  56   56   56     Ir   77  --   1.49902338E+02  6.88832858E+01 -1.29061146E+00  1.58702257E+01
  57   57   57     Ir   77  --   1.64253391E+02  8.06341820E+01 -5.61357103E-01  1.58328816E+01
  58   58   58     Ir   77  --   1.51242414E+02  8.13677632E+01  9.27605614E-01  1.59025004E+01
  59   59   59     Ir   77  --   1.50674761E+02  6.95446163E+01  1.44938943E-01  1.58861499E+01
  60   60   60     Ir   77  --   1.64245218E+02  7.11804900E+01  1.96466998E-01  1.58329009E+01
------------------------------------------------------------------------------------------------
  Sum                            7.18000108E+03  1.25940392E+03 -5.44349010E-11  5.27999998E+02
```

critic2 took 6.0 s, reading the grids included, with 16 threads (Intel(R) Xeon(R) Processor).

The error bar is the size of the change in each element's mean. It covers the settings, but neither the functional nor the choice of how to divide space.

| Element | First run (e) | Lighter settings (e) | ± |
| --- | --- | --- | --- |
| K | +0.864 | +0.865 | 0.001 |
| Cr | +2.098 | +2.077 | 0.021 |
| Ir | +1.102 | +1.123 | 0.021 |
| O | -0.970 | -0.973 | 0.003 |

Hirshfeld's rule divides space otherwise. It shares the density at each point among the atoms in proportion to their free, neutral densities, and usually gives smaller charges. Here it was applied to the smooth valence density of the first run.

```
* Integrated atomic properties
# Integrable properties 1 to 4
# Id   cp   ncp   Name  Z   mult     Volume            Pop             Lap          electrons
  1    1    1      O    8   --   6.26663293E+01  8.23916362E+00 -1.99521336E+00  6.27038566E+00
  2    2    2      O    8   --   6.53014096E+01  8.22719680E+00 -1.88202490E+00  6.24053114E+00
  3    3    3      O    8   --   7.44119246E+01  8.29181671E+00 -1.58362886E+00  6.32668506E+00
  4    4    4      O    8   --   7.15339830E+01  8.29382523E+00 -1.60068974E+00  6.35504836E+00
  5    5    5      O    8   --   6.57397302E+01  8.27808872E+00 -1.88919118E+00  6.24492957E+00
  6    6    6      O    8   --   6.27661375E+01  8.25501350E+00 -1.98913864E+00  6.26090039E+00
  7    7    7      O    8   --   7.57865569E+01  8.33132939E+00 -1.64774199E+00  6.35369801E+00
  8    8    8      O    8   --   7.43582448E+01  8.40935259E+00 -1.61058047E+00  6.32800466E+00
  9    9    9      O    8   --   6.27835397E+01  8.24824565E+00 -1.99825859E+00  6.27385352E+00
  10   10   10     O    8   --   6.57349677E+01  8.26801103E+00 -1.89089156E+00  6.23707098E+00
  11   11   11     O    8   --   7.43572251E+01  8.36420875E+00 -1.60645017E+00  6.32797330E+00
  12   12   12     O    8   --   7.17651672E+01  8.36079828E+00 -1.61445531E+00  6.35117588E+00
  13   13   13     O    8   --   6.53061418E+01  8.20329159E+00 -1.87912655E+00  6.24056037E+00
  14   14   14     O    8   --   6.26914803E+01  8.23792097E+00 -1.99500245E+00  6.27055853E+00
  15   15   15     O    8   --   7.61913002E+01  8.38949572E+00 -1.64375718E+00  6.35208843E+00
  16   16   16     O    8   --   7.44169712E+01  8.28253619E+00 -1.58294152E+00  6.32657085E+00
  17   17   17     O    8   --   6.34274201E+01  8.29034289E+00 -1.90794649E+00  6.26383120E+00
  18   18   18     O    8   --   6.55591579E+01  8.35183918E+00 -1.99961944E+00  6.25462227E+00
  19   19   19     O    8   --   7.44571177E+01  8.29654637E+00 -1.59962568E+00  6.32860084E+00
  20   20   20     O    8   --   7.18724796E+01  8.37392230E+00 -1.61066863E+00  6.34881624E+00
  21   21   21     O    8   --   6.27105318E+01  8.23532353E+00 -1.99332280E+00  6.26982320E+00
  22   22   22     O    8   --   6.54695412E+01  8.19771138E+00 -1.87768288E+00  6.23955859E+00
  23   23   23     O    8   --   7.69372916E+01  8.35303225E+00 -1.63741964E+00  6.34809164E+00
  24   24   24     O    8   --   7.44211183E+01  8.27376054E+00 -1.59365406E+00  6.32707699E+00
  25   25   25     O    8   --   6.54462451E+01  8.21886187E+00 -1.88006227E+00  6.23937758E+00
  26   26   26     O    8   --   6.27132181E+01  8.23585728E+00 -1.99314068E+00  6.26998669E+00
  27   27   27     O    8   --   7.44293755E+01  8.27674489E+00 -1.59385574E+00  6.32678291E+00
  28   28   28     O    8   --   7.16543004E+01  8.31485579E+00 -1.62212532E+00  6.35981303E+00
  29   29   29     O    8   --   6.55641892E+01  8.34275178E+00 -1.99065961E+00  6.24477657E+00
  30   30   30     O    8   --   6.34277288E+01  8.30515207E+00 -1.90192459E+00  6.27056926E+00
  31   31   31     O    8   --   7.57991613E+01  8.44384312E+00 -1.65544886E+00  6.35138523E+00
  32   32   32     O    8   --   7.44567462E+01  8.28895053E+00 -1.59866898E+00  6.32871122E+00
  33   33   33     K    19  --   1.95408873E+02  1.84807773E+01  1.81415097E+00  8.66298282E+00
  34   34   34     K    19  --   1.95089880E+02  1.82404875E+01  1.80922446E+00  8.66243601E+00
  35   35   35     K    19  --   1.93470095E+02  1.90680435E+01  1.77285188E+00  8.69633916E+00
  36   36   36     K    19  --   1.97184240E+02  1.85377701E+01  1.73016737E+00  8.68317075E+00
  37   37   37     K    19  --   1.95023010E+02  1.83366417E+01  1.77641956E+00  8.69408489E+00
  38   38   38     K    19  --   1.95088201E+02  1.82610706E+01  1.80952691E+00  8.66240562E+00
  39   39   39     K    19  --   1.98837196E+02  1.87594796E+01  1.71588504E+00  8.67709545E+00
  40   40   40     K    19  --   1.95425745E+02  1.88400791E+01  1.81171839E+00  8.66441284E+00
  41   41   41     K    19  --   1.96189690E+02  1.92264616E+01  1.80004557E+00  8.66077907E+00
  42   42   42     K    19  --   1.97742609E+02  1.81375165E+01  1.79642498E+00  8.66105341E+00
  43   43   43     K    19  --   1.94991580E+02  1.82043920E+01  1.77891555E+00  8.69505269E+00
  44   44   44     K    19  --   2.01171631E+02  1.82556995E+01  1.70101823E+00  8.67581744E+00
  45   45   45     K    19  --   1.93871186E+02  1.79863563E+01  1.77478648E+00  8.69784597E+00
  46   46   46     K    19  --   1.97719476E+02  1.81589021E+01  1.79529854E+00  8.66009410E+00
  47   47   47     K    19  --   1.96608107E+02  1.84262106E+01  1.73662720E+00  8.68554384E+00
  48   48   48     K    19  --   1.96188734E+02  1.91715380E+01  1.80015628E+00  8.66077132E+00
  49   49   49     Cr   24  --   1.27936507E+02  2.21981934E+01  2.88818285E+00  1.33129207E+01
  50   50   50     Cr   24  --   1.28286019E+02  2.49187489E+01  2.80004821E+00  1.33121024E+01
  51   51   51     Cr   24  --   1.28623838E+02  2.24067639E+01  2.86375641E+00  1.33135452E+01
  52   52   52     Cr   24  --   1.27456123E+02  2.25552964E+01  2.87679562E+00  1.33149430E+01
  53   53   53     Ir   77  --   1.63885526E+02  7.73486907E+01  2.11939474E+00  1.68045423E+01
  54   54   54     Ir   77  --   1.54874967E+02  8.37522605E+01  2.15913561E+00  1.68473584E+01
  55   55   55     Ir   77  --   1.54887735E+02  8.18044672E+01  2.16125426E+00  1.68499732E+01
  56   56   56     Ir   77  --   1.63961512E+02  7.77539662E+01  2.11999342E+00  1.68041207E+01
  57   57   57     Ir   77  --   1.73911763E+02  8.93333960E+01  2.12500586E+00  1.67494241E+01
  58   58   58     Ir   77  --   1.64011611E+02  1.45466939E+02  2.10205693E+00  1.68035908E+01
  59   59   59     Ir   77  --   1.64072632E+02  1.43996154E+02  2.10274720E+00  1.68031735E+01
  60   60   60     Ir   77  --   1.73925861E+02  8.24049515E+01  2.12332961E+00  1.67525630E+01
------------------------------------------------------------------------------------------------
  Sum                            7.18000108E+03  1.43551104E+03 -2.64261191E-09  5.28000001E+02
```

critic2 took 22.5 s, reading the grids included, with 16 threads (Intel(R) Xeon(R) Processor).

| Element | Valence | Mean N | Hirshfeld charge (e) | Bader charge (e) |
| --- | --- | --- | --- | --- |
| K | 9 | 8.675 | +0.325 | +0.864 |
| Cr | 14 | 13.313 | +0.687 | +2.098 |
| Ir | 17 | 16.802 | +0.198 | +1.102 |
| O | 6 | 6.298 | -0.298 | -0.970 |

The nominal charges are oxidation states that were assumed with the composition, and not calculated, so they need not be this structure's. Against them the mean Bader charges are K +0.86 for +1 (86%), Cr +2.10 for +4 (52%), Ir +1.10 for +4 (28%) and O -0.97 for -2 (48%).

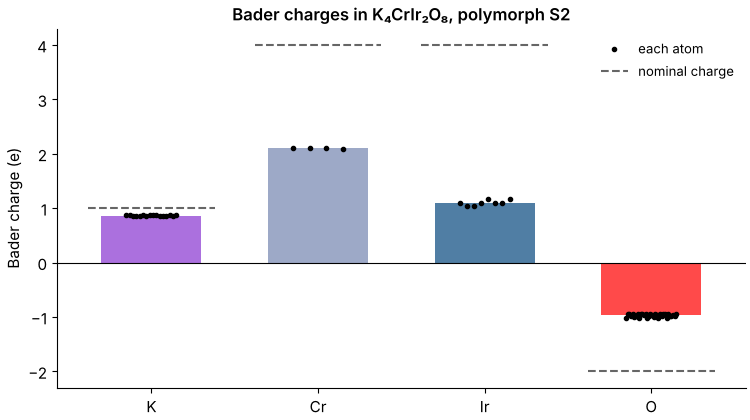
The Bader charge of each atom (dots) and each element's mean (bars), with the assumed nominal charges (dashed).

Neighbours are pairs with no third atom in the sphere that they span, and within 1.2 times either atom's nearest distance, with each distance scaled by the two covalent radii. A contact with under a fifth of the density of the densest one between the same elements is left out, as is one whose line dips twice. Along each pair's straight line the density of all electrons was interpolated, and its least value found. That lies close to the bond critical point of an unbent bond. It is low where closed shells touch, and higher where electrons are shared. Its place divides the distance into two radii.

| Pair | Distance (Å) | In the cell | Least density (e/Å³) | First radius (Å) | Second radius (Å) |
| --- | --- | --- | --- | --- | --- |
| Cr2–O3 | 1.638 | 2 | 1.642 | 0.84 | 0.80 |
| Cr3–O18 | 1.638 | 2 | 1.643 | 0.84 | 0.80 |
| Cr1–O8 | 1.639 | 2 | 1.641 | 0.84 | 0.80 |
| Cr4–O13 | 1.639 | 2 | 1.639 | 0.84 | 0.80 |
| Cr4–O14 | 1.644 | 1 | 1.611 | 0.84 | 0.81 |
| Cr1–O9 | 1.646 | 1 | 1.603 | 0.84 | 0.81 |
| Cr2–O4 | 1.646 | 1 | 1.600 | 0.84 | 0.81 |
| Cr3–O19 | 1.649 | 1 | 1.587 | 0.84 | 0.81 |
| Cr3–O17 | 1.652 | 1 | 1.584 | 0.84 | 0.81 |
| Cr4–O20 | 1.654 | 1 | 1.573 | 0.84 | 0.81 |
| Cr1–O7 | 1.655 | 1 | 1.569 | 0.84 | 0.81 |
| Cr2–O10 | 1.655 | 1 | 1.570 | 0.84 | 0.81 |
| Ir4–O16 | 1.945 | 2 | 1.008 | 1.03 | 0.91 |
| Ir1–O2 | 1.946 | 2 | 1.006 | 1.03 | 0.91 |
| Ir3–O5 | 1.947 | 2 | 1.005 | 1.03 | 0.92 |
| Ir3–O12 | 1.948 | 1 | 1.014 | 1.03 | 0.92 |
| Ir1–O1 | 1.949 | 2 | 1.008 | 1.03 | 0.92 |
| Ir4–O2 | 1.949 | 2 | 1.002 | 1.03 | 0.92 |
| Ir4–O15 | 1.949 | 2 | 1.010 | 1.03 | 0.92 |
| Ir3–O12 | 1.949 | 1 | 1.006 | 1.03 | 0.92 |
| Ir1–O16 | 1.950 | 2 | 1.001 | 1.03 | 0.92 |
| Ir2–O5 | 1.950 | 2 | 0.997 | 1.03 | 0.92 |
| Ir2–O12 | 1.951 | 2 | 1.002 | 1.03 | 0.92 |
| Ir3–O6 | 1.952 | 2 | 1.004 | 1.03 | 0.92 |
| Ir3–O11 | 1.952 | 2 | 0.998 | 1.03 | 0.92 |
| Ir2–O11 | 1.958 | 1 | 0.975 | 1.04 | 0.92 |
| Ir2–O11 | 1.959 | 1 | 0.974 | 1.04 | 0.92 |
| Ir2–O6 | 1.961 | 2 | 0.976 | 1.04 | 0.92 |
| Ir1–O15 | 1.965 | 1 | 0.966 | 1.04 | 0.92 |
| Ir4–O1 | 1.965 | 2 | 0.966 | 1.04 | 0.92 |
| Ir1–O15 | 1.966 | 1 | 0.965 | 1.04 | 0.92 |
| Ir1–Ir4 | 2.397 | 2 | 0.776 | 1.20 | 1.20 |
| Ir2–Ir3 | 2.406 | 1 | 0.764 | 1.20 | 1.20 |
| Ir2–Ir3 | 2.407 | 1 | 0.765 | 1.20 | 1.20 |
| K8–O11 | 2.598 | 2 | 0.144 | 1.32 | 1.27 |
| K10–O19 | 2.610 | 1 | 0.148 | 1.33 | 1.28 |
| K6–O4 | 2.638 | 1 | 0.138 | 1.35 | 1.29 |
| K1–O5 | 2.644 | 2 | 0.127 | 1.35 | 1.30 |
| K4–O9 | 2.648 | 1 | 0.135 | 1.35 | 1.30 |
| K12–O14 | 2.651 | 1 | 0.134 | 1.35 | 1.30 |
| K2–O2 | 2.656 | 2 | 0.123 | 1.35 | 1.30 |
| K7–O16 | 2.670 | 1 | 0.119 | 1.36 | 1.31 |
| K7–O16 | 2.671 | 1 | 0.119 | 1.36 | 1.31 |
| K11–O11 | 2.699 | 1 | 0.125 | 1.38 | 1.32 |
| K11–O11 | 2.700 | 1 | 0.126 | 1.38 | 1.32 |
| K2–O9 | 2.709 | 2 | 0.119 | 1.38 | 1.33 |
| K8–O19 | 2.716 | 1 | 0.118 | 1.39 | 1.33 |
| K8–O19 | 2.717 | 1 | 0.118 | 1.39 | 1.33 |
| K7–O14 | 2.717 | 1 | 0.117 | 1.39 | 1.33 |
| K7–O14 | 2.718 | 1 | 0.117 | 1.39 | 1.33 |
| K2–O1 | 2.719 | 2 | 0.113 | 1.39 | 1.33 |
| K11–O13 | 2.723 | 1 | 0.115 | 1.39 | 1.33 |
| K1–O4 | 2.724 | 1 | 0.115 | 1.39 | 1.33 |
| K11–O13 | 2.724 | 1 | 0.115 | 1.39 | 1.33 |
| K1–O4 | 2.725 | 1 | 0.116 | 1.39 | 1.34 |
| K7–O15 | 2.730 | 2 | 0.110 | 1.39 | 1.34 |
| K1–O6 | 2.731 | 1 | 0.110 | 1.39 | 1.34 |
| K1–O6 | 2.732 | 1 | 0.110 | 1.39 | 1.34 |
| K3–O8 | 2.743 | 2 | 0.110 | 1.40 | 1.34 |
| K1–O7 | 2.746 | 1 | 0.109 | 1.40 | 1.35 |
| K1–O7 | 2.747 | 1 | 0.109 | 1.40 | 1.35 |
| K10–O11 | 2.749 | 1 | 0.111 | 1.40 | 1.35 |
| K10–O11 | 2.751 | 1 | 0.110 | 1.40 | 1.35 |
| K9–O18 | 2.752 | 1 | 0.107 | 1.40 | 1.35 |
| K9–O18 | 2.753 | 1 | 0.107 | 1.40 | 1.35 |
| K8–O20 | 2.754 | 1 | 0.108 | 1.40 | 1.35 |
| K12–O16 | 2.754 | 1 | 0.110 | 1.40 | 1.35 |
| K4–O2 | 2.755 | 1 | 0.110 | 1.41 | 1.35 |
| K5–O3 | 2.755 | 1 | 0.107 | 1.41 | 1.35 |
| K8–O20 | 2.755 | 1 | 0.108 | 1.41 | 1.35 |
| K5–O3 | 2.756 | 1 | 0.106 | 1.41 | 1.35 |
| K4–O2 | 2.758 | 1 | 0.109 | 1.41 | 1.35 |
| K12–O16 | 2.758 | 1 | 0.109 | 1.41 | 1.35 |
| K2–O10 | 2.761 | 2 | 0.106 | 1.41 | 1.35 |
| K7–O17 | 2.763 | 1 | 0.105 | 1.41 | 1.35 |
| K7–O17 | 2.765 | 1 | 0.105 | 1.41 | 1.35 |
| K12–O20 | 2.779 | 1 | 0.104 | 1.42 | 1.36 |
| K8–O12 | 2.785 | 2 | 0.095 | 1.42 | 1.36 |
| K9–O15 | 2.786 | 1 | 0.103 | 1.42 | 1.37 |
| K3–O6 | 2.787 | 1 | 0.102 | 1.42 | 1.37 |
| K5–O1 | 2.788 | 1 | 0.102 | 1.42 | 1.37 |
| K3–O6 | 2.789 | 1 | 0.102 | 1.42 | 1.37 |
| K9–O15 | 2.789 | 1 | 0.102 | 1.42 | 1.37 |
| K5–O1 | 2.793 | 1 | 0.101 | 1.42 | 1.37 |
| K2–O8 | 2.795 | 1 | 0.099 | 1.43 | 1.37 |
| K2–O8 | 2.796 | 1 | 0.099 | 1.43 | 1.37 |
| K4–O7 | 2.798 | 1 | 0.099 | 1.43 | 1.37 |
| K1–O3 | 2.800 | 1 | 0.098 | 1.43 | 1.37 |
| K7–O13 | 2.800 | 1 | 0.098 | 1.43 | 1.37 |
| K1–O3 | 2.801 | 1 | 0.098 | 1.43 | 1.37 |
| K7–O13 | 2.801 | 1 | 0.098 | 1.43 | 1.37 |
| K6–O5 | 2.807 | 2 | 0.098 | 1.43 | 1.38 |
| K8–O18 | 2.807 | 1 | 0.097 | 1.43 | 1.38 |
| K8–O18 | 2.808 | 1 | 0.097 | 1.43 | 1.38 |
| K6–O6 | 2.827 | 1 | 0.093 | 1.44 | 1.39 |
| K3–O4 | 2.828 | 1 | 0.085 | 1.44 | 1.39 |
| K6–O6 | 2.829 | 1 | 0.092 | 1.44 | 1.39 |
| K12–O15 | 2.829 | 1 | 0.093 | 1.44 | 1.39 |
| K12–O15 | 2.834 | 1 | 0.092 | 1.45 | 1.39 |
| K4–O1 | 2.835 | 1 | 0.092 | 1.45 | 1.39 |
| K8–O13 | 2.836 | 1 | 0.089 | 1.45 | 1.39 |
| K8–O13 | 2.837 | 1 | 0.089 | 1.45 | 1.39 |
| K6–O10 | 2.838 | 1 | 0.091 | 1.45 | 1.39 |
| K4–O1 | 2.841 | 1 | 0.091 | 1.45 | 1.39 |
| K11–O19 | 2.850 | 1 | 0.081 | 1.45 | 1.40 |
| K10–O17 | 2.881 | 1 | 0.083 | 1.47 | 1.41 |
| K5–O9 | 2.890 | 1 | 0.074 | 1.47 | 1.42 |
| K9–O14 | 2.890 | 1 | 0.073 | 1.47 | 1.42 |
| K10–O12 | 2.929 | 1 | 0.077 | 1.46 | 1.46 |
| K10–O12 | 2.930 | 1 | 0.077 | 1.47 | 1.47 |
| K12–Ir1 | 3.194 | 2 | 0.097 | 1.44 | 1.76 |
| K4–Ir4 | 3.204 | 1 | 0.095 | 1.44 | 1.76 |
| K4–Ir4 | 3.205 | 1 | 0.095 | 1.44 | 1.76 |
| K6–Ir2 | 3.228 | 1 | 0.091 | 1.45 | 1.78 |
| K6–Ir2 | 3.229 | 1 | 0.090 | 1.45 | 1.78 |
| K10–Ir2 | 3.232 | 1 | 0.090 | 1.45 | 1.78 |
| K10–Ir2 | 3.233 | 1 | 0.091 | 1.45 | 1.78 |
| K11–Ir2 | 3.267 | 1 | 0.086 | 1.47 | 1.80 |
| K11–Ir2 | 3.270 | 1 | 0.086 | 1.47 | 1.80 |
| K3–Ir2 | 3.276 | 1 | 0.084 | 1.47 | 1.80 |
| K3–Ir2 | 3.278 | 1 | 0.084 | 1.48 | 1.80 |
| K9–Ir1 | 3.313 | 1 | 0.080 | 1.49 | 1.82 |
| K9–Ir1 | 3.316 | 1 | 0.079 | 1.49 | 1.82 |
| K5–Ir4 | 3.317 | 1 | 0.079 | 1.49 | 1.82 |
| K5–Ir4 | 3.321 | 1 | 0.078 | 1.49 | 1.83 |
| K1–K2 | 3.578 | 1 | 0.017 | 1.79 | 1.79 |
| K1–K2 | 3.579 | 1 | 0.017 | 1.79 | 1.79 |
| K1–K3 | 3.625 | 2 | 0.019 | 1.81 | 1.81 |
| K7–K8 | 3.631 | 1 | 0.015 | 1.82 | 1.82 |
| K7–K8 | 3.632 | 1 | 0.015 | 1.82 | 1.82 |
| K2–K5 | 3.663 | 2 | 0.018 | 1.83 | 1.83 |
| K7–K9 | 3.669 | 1 | 0.018 | 1.83 | 1.83 |
| K7–K9 | 3.671 | 1 | 0.018 | 1.84 | 1.84 |
| K11–K8 | 3.697 | 2 | 0.021 | 1.85 | 1.85 |
| K2–K4 | 3.732 | 2 | 0.015 | 1.87 | 1.87 |
| K12–K7 | 3.737 | 1 | 0.014 | 1.87 | 1.87 |
| K12–K7 | 3.739 | 1 | 0.014 | 1.87 | 1.87 |
| K1–K6 | 3.764 | 2 | 0.014 | 1.88 | 1.88 |
| K10–K3 | 4.327 | 1 | 0.020 | 2.12 | 2.21 |
| K11–K6 | 4.395 | 1 | 0.021 | 2.20 | 2.20 |

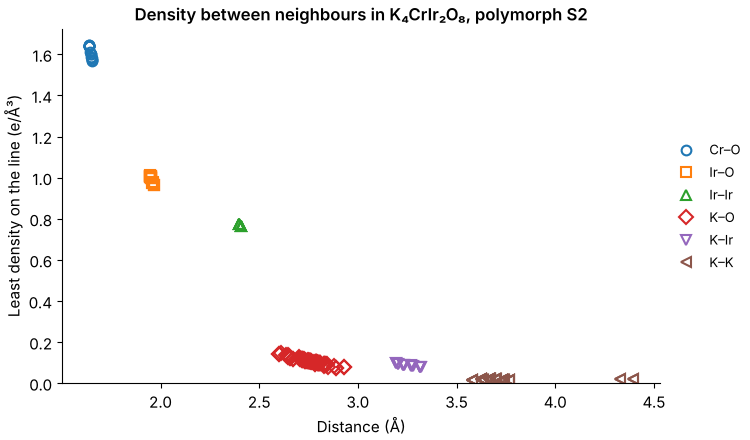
The least electron density on the straight line between each pair of neighbours, against their distance.

This is the density in e/Å³ along the densest contact of each pair of elements, against the share of the way from the first atom to the second.

| Share | Cr–O, 1.64 Å | Ir–O, 1.95 Å | Ir–Ir, 2.40 Å | K–O, 2.61 Å | K–Ir, 3.19 Å | K–K, 4.39 Å |
| --- | --- | --- | --- | --- | --- | --- |
| 0.15 | 25.3 | 96.8 | 38.5 | 5.12 | 4 | 2.27 |
| 0.20 | 15.7 | 27.4 | 13.6 | 3.6 | 2.44 | 0.803 |
| 0.25 | 11.3 | 12.5 | 6.59 | 2.31 | 1.19 | 0.254 |
| 0.30 | 7.21 | 6.66 | 3.29 | 1.28 | 0.532 | 0.0843 |
| 0.35 | 4.35 | 3.61 | 1.77 | 0.668 | 0.24 | 0.0362 |
| 0.40 | 2.73 | 2.04 | 1.11 | 0.348 | 0.127 | 0.024 |
| 0.45 | 1.94 | 1.31 | 0.849 | 0.2 | 0.097 | 0.0214 |
| 0.50 | 1.66 | 1.04 | 0.776 | 0.15 | 0.113 | 0.0211 |
| 0.55 | 1.71 | 1.03 | 0.849 | 0.167 | 0.166 | 0.0213 |
| 0.60 | 2.02 | 1.22 | 1.11 | 0.249 | 0.274 | 0.0239 |
| 0.65 | 2.58 | 1.62 | 1.77 | 0.423 | 0.494 | 0.0362 |
| 0.70 | 3.4 | 2.28 | 3.29 | 0.77 | 0.981 | 0.0851 |
| 0.75 | 4.51 | 3.29 | 6.59 | 1.45 | 2.2 | 0.256 |
| 0.80 | 5.85 | 4.69 | 13.6 | 2.68 | 5.39 | 0.806 |
| 0.85 | 8.03 | 6.48 | 38.5 | 4.71 | 13.6 | 2.27 |

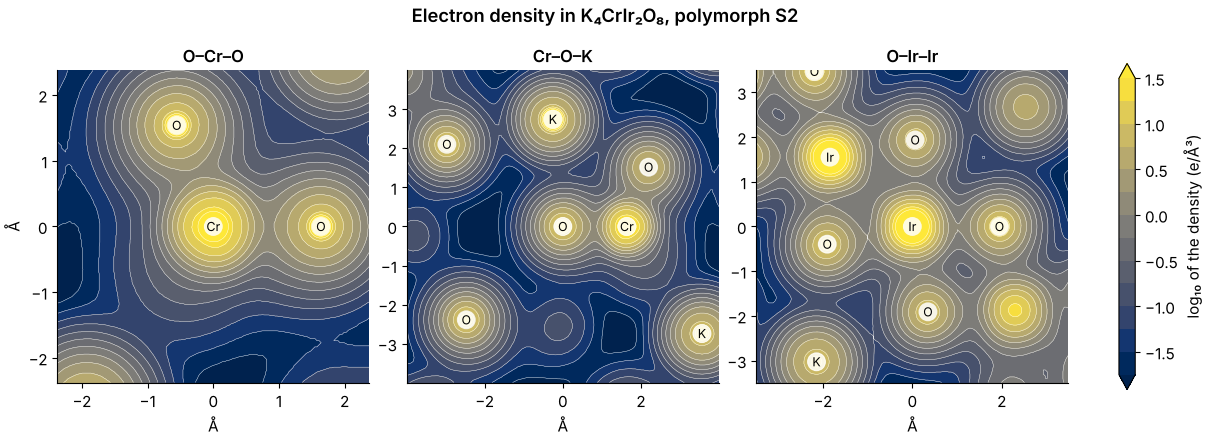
The density of all electrons in planes through O–Cr–O, Cr–O–K and O–Ir–Ir, with contours a quarter of a decade apart. Atoms within 0.35 Å of a plane are labelled.

The electron localisation function, ELF, is near 1 where electrons pair, 0.5 in a uniform gas, and near 0 between closed shells. It was found from the smooth valence orbitals, as the mean of the two spins', on a grid of 48×48×126 points, so it is only qualitative near a nucleus, and means nothing inside the cores. These are its values along the same lines.

| Share | Cr–O | Ir–O | Ir–Ir | K–O | K–Ir | K–K |
| --- | --- | --- | --- | --- | --- | --- |
| 0.25 | 0.68 | 0.77 | 0.70 | 0.87 | 0.85 | 0.58 |
| 0.30 | 0.65 | 0.67 | 0.56 | 0.85 | 0.71 | 0.14 |
| 0.35 | 0.55 | 0.50 | 0.42 | 0.74 | 0.32 | 0.02 |
| 0.40 | 0.41 | 0.32 | 0.36 | 0.42 | 0.07 | 0.01 |
| 0.45 | 0.31 | 0.22 | 0.37 | 0.11 | 0.04 | 0.02 |
| 0.50 | 0.32 | 0.24 | 0.39 | 0.04 | 0.09 | 0.02 |
| 0.55 | 0.47 | 0.39 | 0.37 | 0.09 | 0.22 | 0.02 |
| 0.60 | 0.66 | 0.62 | 0.36 | 0.33 | 0.32 | 0.01 |
| 0.65 | 0.76 | 0.78 | 0.42 | 0.64 | 0.38 | 0.02 |
| 0.70 | 0.77 | 0.83 | 0.56 | 0.79 | 0.45 | 0.15 |
| 0.75 | 0.72 | 0.81 | 0.70 | 0.84 | 0.54 | 0.58 |

| Pair | Mean ELF where the density is least |
| --- | --- |
| Cr–O | 0.34 |
| Ir–O | 0.29 |
| Ir–Ir | 0.39 |
| K–O | 0.03 |
| K–Ir | 0.03 |
| K–K | 0.01 |

Its maxima above 0.6 that lie over 0.45 Å from every nucleus mark bonding pairs, lone pairs, or the closed outer shell of an anion or a cation. One this close to a heavy atom can lie inside its core. In a void with almost no density the function is unreliable. Those over 0.5 Å beyond the nearest atom's covalent radius aren't listed. This is the highest beside each site.

| Nearest site | ELF | Fractional position | Distance (Å) | Next nearest | Its distance (Å) |
| --- | --- | --- | --- | --- | --- |
| O11 | 0.89 | 0.188 0.625 0.913 | 0.60 | K11 | 2.14 |
| O2 | 0.89 | 0.000 0.583 0.405 | 0.60 | K4 | 2.30 |
| O5 | 0.89 | 0.604 0.167 0.095 | 0.61 | K1 | 2.29 |
| O16 | 0.88 | 0.042 0.479 0.595 | 0.63 | K12 | 2.33 |
| O12 | 0.88 | 0.896 0.417 0.913 | 0.62 | K8 | 2.33 |
| O6 | 0.88 | 0.375 0.896 0.087 | 0.60 | K1 | 2.27 |
| O15 | 0.88 | 0.771 0.250 0.587 | 0.60 | K7 | 2.20 |
| K2 | 0.88 | 0.417 0.875 0.341 | 0.69 | O9 | 2.24 |
| K1 | 0.88 | 0.292 0.750 0.159 | 0.69 | O4 | 2.25 |
| O1 | 0.88 | 0.771 0.292 0.413 | 0.61 | K2 | 2.29 |
| K7 | 0.88 | 0.167 0.625 0.659 | 0.66 | O14 | 2.22 |
| K10 | 0.88 | 0.792 0.688 0.881 | 0.67 | O19 | 2.28 |
| K4 | 0.88 | 0.833 0.958 0.373 | 0.68 | O2 | 2.43 |
| K12 | 0.88 | 0.208 0.208 0.587 | 0.67 | O16 | 2.48 |
| K6 | 0.88 | 0.333 0.208 0.119 | 0.70 | O5 | 2.38 |
| K8 | 0.88 | 0.750 0.292 0.841 | 0.69 | O11 | 2.13 |
| K5 | 0.88 | 0.542 0.438 0.381 | 0.68 | O3 | 2.26 |
| K3 | 0.88 | 0.729 0.625 0.119 | 0.66 | O8 | 2.22 |
| K9 | 0.88 | 0.500 0.604 0.619 | 0.67 | O18 | 2.26 |
| K11 | 0.88 | 0.312 0.438 0.881 | 0.67 | O11 | 2.25 |
| O8 | 0.86 | 0.542 0.875 0.190 | 0.59 | Cr1 | 2.13 |
| O18 | 0.86 | 0.417 0.771 0.690 | 0.59 | Cr3 | 2.18 |
| O13 | 0.86 | 0.500 0.188 0.802 | 0.59 | Cr4 | 2.10 |
| O3 | 0.86 | 0.271 0.625 0.310 | 0.61 | Cr2 | 2.20 |
| O9 | 0.86 | 0.625 0.688 0.333 | 0.60 | Cr1 | 2.14 |
| O14 | 0.86 | 0.375 0.417 0.667 | 0.59 | Cr4 | 2.12 |
| O17 | 0.86 | 0.792 0.896 0.762 | 0.59 | Cr3 | 2.08 |
| O4 | 0.86 | 0.479 0.542 0.167 | 0.61 | Cr2 | 2.13 |
| O10 | 0.86 | 0.146 0.250 0.238 | 0.60 | Cr2 | 2.10 |
| O19 | 0.86 | 0.521 0.542 0.833 | 0.61 | Cr3 | 2.18 |
| O20 | 0.86 | 0.042 0.125 0.722 | 0.60 | Cr4 | 2.11 |
| O7 | 0.86 | 0.000 0.917 0.270 | 0.60 | Cr1 | 2.07 |
| Cr1 | 0.78 | 0.750 0.833 0.262 | 0.48 | O7 | 1.52 |
| Cr2 | 0.78 | 0.354 0.375 0.270 | 0.48 | O3 | 1.49 |
| Cr3 | 0.78 | 0.625 0.708 0.762 | 0.47 | O19 | 1.49 |
| Cr4 | 0.78 | 0.250 0.250 0.770 | 0.49 | O13 | 1.47 |

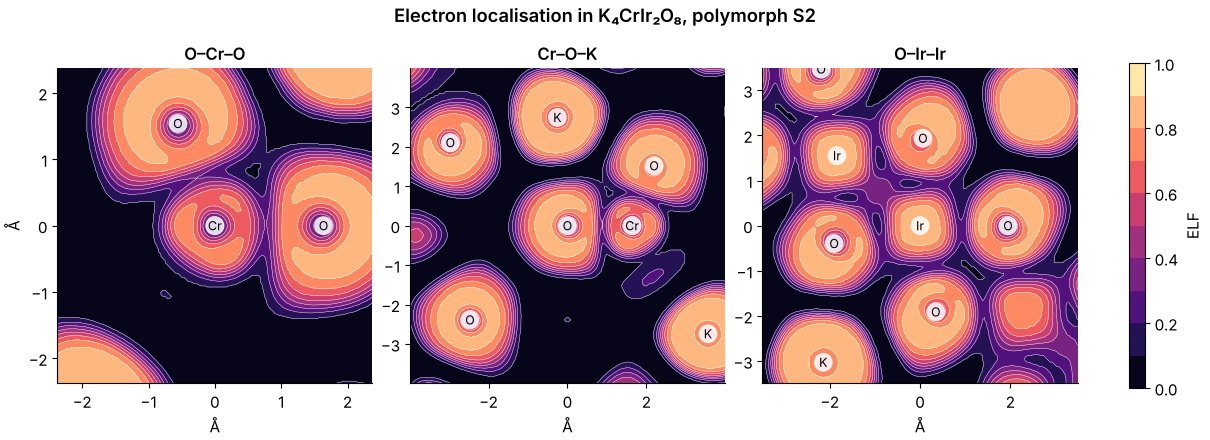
The electron localisation function of the valence electrons in planes through O–Cr–O, Cr–O–K and O–Ir–Ir. Atoms within 0.35 Å of a plane are labelled, and values inside their cores mean nothing. Any specks or ragged edges where the density is low are numerical noise.

VASP averages an electron's electrostatic energy in the smooth density over a small sphere round each nucleus. Between atoms of one element, a lower energy tends to bind the core electrons more tightly. It isn't a core level, which also feels exchange and correlation, and the true shape of the atom's own shells inside its sphere. So calculated core levels can split by more or less. These are VASP's values in eV, with the atoms in order of atomic number.

```
 average (electrostatic) potential at core
       1-121.1286       2-121.3979       3-121.3632       4-121.3653       5-121.3420
       6-121.3028       7-121.2915       8-121.3597       9-121.1307      10-121.4733
      11-121.3590      12-121.3553      13-121.3990      14-121.1262      15-121.3029
      16-121.3622      17-121.4427      18-121.0772      19-121.3688      20-121.3756
      21-121.1269      22-121.3934      23-121.2940      24-121.3472      25-121.3958
      26-121.1223      27-121.3465      28-121.3374      29-121.1971      30-121.3014
      31-121.3192      32-121.3686      33 -82.6950      34 -82.6746      35 -82.4597
      36 -82.4757      37 -82.4287      38 -82.6743      39 -82.6068      40 -82.6588
      41 -82.6663      42 -82.6241      43 -82.4115      44 -82.5708      45 -82.3400
      46 -82.6516      47 -82.4441      48 -82.6686      49-103.1126      50-103.1211
      51-103.1032      52-103.1193      53 -99.2447      54 -99.2635      55 -99.2309
      56 -99.2490      57 -99.4132      58 -99.2495      59 -99.2527      60 -99.3629
```

| Site | Energy at the core (eV) | Below the element's mean (eV) | Madelung potential of the Bader charges (V) | Of the nominal charges (V) |
| --- | --- | --- | --- | --- |
| K1 | -82.677 | +0.11 | -8.36 | -18.40 |
| K2 | -82.674 | +0.11 | -8.36 | -18.31 |
| K3 | -82.460 | -0.11 | -7.33 | -7.38 |
| K4 | -82.476 | -0.09 | -7.56 | -7.98 |
| K5 | -82.429 | -0.14 | -7.37 | -7.34 |
| K6 | -82.607 | +0.04 | -7.36 | -7.59 |
| K7 | -82.667 | +0.10 | -8.41 | -18.49 |
| K8 | -82.638 | +0.07 | -8.36 | -18.32 |
| K9 | -82.412 | -0.15 | -7.40 | -7.36 |
| K10 | -82.571 | +0.01 | -7.27 | -7.18 |
| K11 | -82.340 | -0.23 | -7.39 | -7.59 |
| K12 | -82.444 | -0.12 | -7.56 | -7.94 |
| Cr1 | -103.113 | 0.00 | -24.65 | -59.33 |
| Cr2 | -103.121 | +0.01 | -24.65 | -59.35 |
| Cr3 | -103.103 | -0.01 | -24.65 | -59.40 |
| Cr4 | -103.119 | +0.01 | -24.59 | -59.35 |
| Ir1 | -99.247 | -0.04 | -12.47 | -24.46 |
| Ir2 | -99.247 | -0.04 | -11.66 | -23.92 |
| Ir3 | -99.388 | +0.10 | -13.25 | -24.71 |
| Ir4 | -99.251 | -0.03 | -12.50 | -24.48 |
| O1 | -121.127 | -0.18 | +10.05 | +33.02 |
| O2 | -121.398 | +0.09 | +9.86 | +32.56 |
| O3 | -121.363 | +0.05 | +11.46 | +13.02 |
| O4 | -121.365 | +0.06 | +12.30 | +15.76 |
| O5 | -121.408 | +0.10 | +9.96 | +32.65 |
| O6 | -121.217 | -0.09 | +10.13 | +33.08 |
| O7 | -121.291 | -0.02 | +11.92 | +12.40 |
| O8 | -121.359 | +0.05 | +11.49 | +13.07 |
| O9 | -121.355 | +0.05 | +12.15 | +15.73 |
| O10 | -121.303 | -0.01 | +11.90 | +12.37 |
| O11 | -121.372 | +0.06 | +10.54 | +33.12 |
| O12 | -121.137 | -0.17 | +9.62 | +32.93 |
| O13 | -121.369 | +0.06 | +11.51 | +13.05 |
| O14 | -121.376 | +0.07 | +12.11 | +15.69 |
| O15 | -121.125 | -0.18 | +10.02 | +32.95 |
| O16 | -121.395 | +0.09 | +9.82 | +32.48 |
| O17 | -121.294 | -0.01 | +11.75 | +12.23 |
| O18 | -121.347 | +0.04 | +11.42 | +12.95 |
| O19 | -121.337 | +0.03 | +12.38 | +15.76 |
| O20 | -121.319 | +0.01 | +11.91 | +12.38 |

The Madelung potentials are Ewald sums over point charges at the other nuclei. A higher one binds electrons more tightly, but it leaves out the atom's own charge and the shapes of its neighbours, so it need not follow small shifts. Their energy, E = ½ Σ qV, is -6.36 eV per atom with the Bader charges and -28.52 with the nominal ones.

## Thermal expansion and heat capacity of polymorph S2

The phonons here are calculated in the learned interatomic potential that was used for the structure search.

A harmonic crystal doesn't expand. A real one does because its frequencies change with strain, so that straining it can lower the phonons' free energy at the cost of some elastic energy. Two routes are taken. The first expands to first order about the static structure, which gives every direction. The second finds the least of the free energy over several volumes, which also gives the bulk modulus against temperature, but it keeps the static shape of the cell at each volume. Neither includes the change of frequency that the phonons' own amplitudes bring.

### Polymorph S2

The structure (Cm, 60 atoms) was taken from DFT and relaxed again in the learned potential, since phonons need a structure at rest in the forces that are used. Its volume went from 17.733 to 17.963 Å³ per atom, a change of 1.3%, and the furthest that an atom moved within the cell was 0.087 Å. The conventional cell is then a = 10.803, b = 9.552 and c = 20.956 Å, with α = 90.0°, β = 94.5° and γ = 90.0°.

The force constants come from moving each of the 60 atoms of the primitive cell by ±0.02 Å along three axes, in a supercell of 2520 atoms whose shortest repeat is 36.6 Å. On a mesh of 10×10×4 wave vectors, which avoids Γ, the frequencies reach 28.08 THz and average 9.38 THz. The lowest is 0.07 THz, so none is imaginary.

The mesh's modes are spread as follows, per atom of the crystal. Each mode is divided among the elements by their shares of its kinetic energy.

| Frequency (THz) | All | O | K | Cr | Ir |
| --- | --- | --- | --- | --- | --- |
| 0.00 to 0.94 | 0.0512 | 0.0090 | 0.0100 | 0.0032 | 0.0290 |
| 0.94 to 1.87 | 0.1734 | 0.0376 | 0.0457 | 0.0191 | 0.0711 |
| 1.87 to 2.81 | 0.3064 | 0.0605 | 0.1668 | 0.0312 | 0.0479 |
| 2.81 to 3.74 | 0.2567 | 0.0596 | 0.1393 | 0.0115 | 0.0463 |
| 3.74 to 4.68 | 0.3384 | 0.0868 | 0.1958 | 0.0043 | 0.0515 |
| 4.68 to 5.62 | 0.3542 | 0.1107 | 0.1850 | 0.0164 | 0.0420 |
| 5.62 to 6.55 | 0.1421 | 0.0758 | 0.0527 | 0.0076 | 0.0060 |
| 6.55 to 7.49 | 0.0627 | 0.0398 | 0.0016 | 0.0000 | 0.0212 |
| 7.49 to 8.42 | 0.0994 | 0.0641 | 0.0011 | 0.0000 | 0.0342 |
| 8.42 to 9.36 | 0.0362 | 0.0219 | 0.0003 | 0.0000 | 0.0140 |
| 9.36 to 10.30 | 0.0460 | 0.0403 | 0.0003 | 0.0000 | 0.0054 |
| 10.30 to 11.23 | 0.1333 | 0.1320 | 0.0005 | 0.0008 | 0.0000 |
| 11.23 to 12.17 | 0.1622 | 0.1313 | 0.0004 | 0.0305 | 0.0000 |
| 12.17 to 13.10 | 0.0478 | 0.0404 | 0.0001 | 0.0071 | 0.0002 |
| 13.10 to 14.04 | 0.0790 | 0.0754 | 0.0002 | 0.0000 | 0.0034 |
| 14.04 to 14.98 | 0.0842 | 0.0803 | 0.0002 | 0.0000 | 0.0037 |
| 14.98 to 15.91 | 0.0214 | 0.0199 | 0.0000 | 0.0000 | 0.0014 |
| 15.91 to 16.85 | 0.0387 | 0.0352 | 0.0000 | 0.0000 | 0.0035 |
| 16.85 to 17.79 | 0.0835 | 0.0786 | 0.0000 | 0.0000 | 0.0048 |
| 17.79 to 18.72 | 0.0665 | 0.0625 | 0.0000 | 0.0000 | 0.0039 |
| 18.72 to 19.66 | 0.0167 | 0.0153 | 0.0000 | 0.0000 | 0.0014 |
| 19.66 to 20.59 | 0.0187 | 0.0171 | 0.0000 | 0.0000 | 0.0016 |
| 20.59 to 21.53 | 0.0858 | 0.0817 | 0.0000 | 0.0001 | 0.0039 |
| 21.53 to 22.47 | 0.0286 | 0.0252 | 0.0000 | 0.0001 | 0.0033 |
| 22.47 to 23.40 | 0.0003 | 0.0003 | 0.0000 | 0.0000 | 0.0000 |
| 25.27 to 26.21 | 0.0667 | 0.0638 | 0.0000 | 0.0029 | 0.0000 |
| 26.21 to 27.15 | 0.0822 | 0.0566 | 0.0000 | 0.0256 | 0.0000 |
| 27.15 to 28.08 | 0.1178 | 0.0782 | 0.0001 | 0.0394 | 0.0000 |

#### Heat capacity and entropy

With x = hν/kT, a mode adds k·x²eˣ/(eˣ − 1)² to the heat capacity, k[x/(eˣ − 1) − ln(1 − e⁻ˣ)] to the entropy, and hν/2 + kT ln(1 − e⁻ˣ) to the free energy. These are averaged over the mesh, and given per atom. The mean square frequency is 147.20 THz², which corresponds to a Debye temperature of (h/k)·√(5⟨ν²⟩/3) = 752 K.

| T (K) | Free energy (meV) | Energy (meV) | Entropy (k) | Cv (k) | Cv (J/(g K)) |
| --- | --- | --- | --- | --- | --- |
| 0 | 58.19 | 58.19 | 0.0000 | 0.0000 | 0.0000 |
| 30 | 58.05 | 58.48 | 0.1666 | 0.3317 | 0.0574 |
| 40 | 57.86 | 58.85 | 0.2881 | 0.5226 | 0.0904 |
| 50 | 57.55 | 59.38 | 0.4248 | 0.7081 | 0.1225 |
| 75 | 56.25 | 61.34 | 0.7886 | 1.0918 | 0.1889 |
| 100 | 54.16 | 64.01 | 1.1432 | 1.3735 | 0.2376 |
| 125 | 51.34 | 67.22 | 1.4740 | 1.5919 | 0.2754 |
| 150 | 47.83 | 70.84 | 1.7805 | 1.7697 | 0.3062 |
| 200 | 38.95 | 79.09 | 2.3294 | 2.0451 | 0.3538 |
| 250 | 27.86 | 88.36 | 2.8086 | 2.2472 | 0.3888 |
| 300 | 14.82 | 98.39 | 3.2323 | 2.3983 | 0.4150 |
| 350 | 0.07 | 108.98 | 3.6110 | 2.5124 | 0.4347 |
| 400 | −16.24 | 120.00 | 3.9524 | 2.5995 | 0.4498 |
| 450 | −33.95 | 131.35 | 4.2627 | 2.6667 | 0.4614 |
| 500 | −52.93 | 142.96 | 4.5465 | 2.7193 | 0.4705 |
| 600 | −94.34 | 166.74 | 5.0494 | 2.7943 | 0.4835 |
| 700 | −139.76 | 191.04 | 5.4841 | 2.8436 | 0.4920 |
| 800 | −188.70 | 215.70 | 5.8661 | 2.8775 | 0.4979 |
| 900 | −240.75 | 240.61 | 6.2065 | 2.9016 | 0.5020 |
| 1000 | −295.57 | 265.69 | 6.5132 | 2.9194 | 0.5051 |

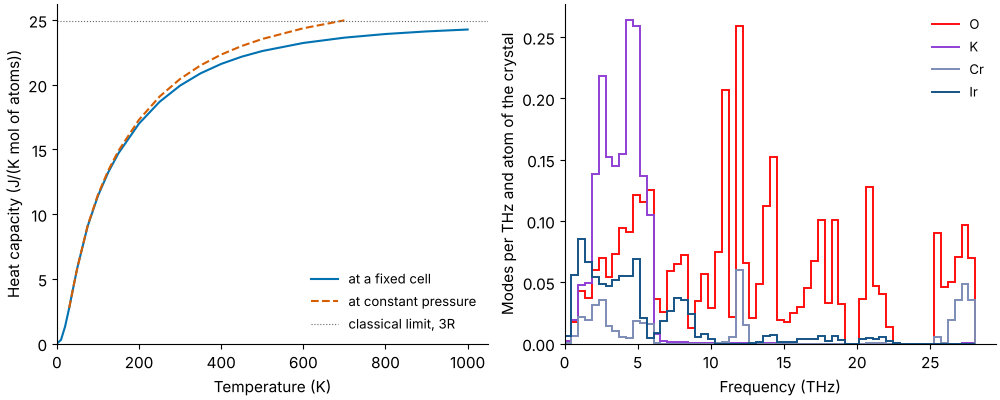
The lattice's heat capacity in S2 (left), and the density of the phonons from which it comes, divided among the elements by their shares of each mode's kinetic energy (right). The curve at constant pressure ends before the strain from warming passes 1.7% in the mean or 3% in one direction.

#### Stiffness

The cell was strained by ±0.6% in each of the six Voigt directions, with shears as engineering strains, and its atoms were relaxed each time. x, y and z are the Cartesian axes in which the conventional cell's unit vectors are a = (0.752, 0.659, 0.003), b = (0.659, −0.752, 0.000), c = (−0.057, −0.050, −0.997). Stresses are in GPa, and positive in tension.

| Strain | xx | yy | zz | yz | xz | xy | Energy (meV/atom) | Largest shift (Å) |
| --- | --- | --- | --- | --- | --- | --- | --- | --- |
| +xx | 0.350 | 0.248 | 0.112 | 0.004 | −0.027 | 0.212 | 0.118 | 0.020 |
| −xx | −0.356 | −0.253 | −0.118 | −0.006 | 0.028 | −0.213 | 0.120 | 0.022 |
| +yy | 0.248 | 0.254 | 0.115 | −0.028 | 0.000 | 0.150 | 0.086 | 0.018 |
| −yy | −0.253 | −0.261 | −0.121 | 0.029 | −0.002 | −0.151 | 0.087 | 0.019 |
| +zz | 0.111 | 0.114 | 0.371 | −0.002 | −0.003 | −0.010 | 0.126 | 0.013 |
| −zz | −0.120 | −0.123 | −0.387 | 0.003 | 0.004 | 0.010 | 0.129 | 0.014 |
| +yz | 0.005 | −0.028 | −0.004 | 0.070 | 0.013 | 0.000 | 0.024 | 0.010 |
| −yz | −0.006 | 0.028 | 0.001 | −0.071 | −0.013 | 0.000 | 0.024 | 0.009 |
| +xz | −0.028 | 0.000 | −0.005 | 0.013 | 0.074 | 0.004 | 0.025 | 0.010 |
| −xz | 0.027 | −0.002 | 0.002 | −0.013 | −0.074 | −0.004 | 0.025 | 0.009 |
| +xy | 0.212 | 0.151 | −0.010 | −0.001 | 0.004 | 0.257 | 0.087 | 0.012 |
| −xy | −0.212 | −0.150 | 0.010 | 0.000 | −0.005 | −0.257 | 0.087 | 0.012 |

Each column of the stiffness is the difference between two such stresses over 0.012. So C₁₁ = (0.350 − (−0.356))/0.012 = 58.8 GPa. Making the matrix symmetric and giving it the relaxed structure's symmetry changes no entry by more than 0.1 GPa.

| C (GPa) | xx | yy | zz | yz | xz | xy |
| --- | --- | --- | --- | --- | --- | --- |
| xx | 58.8 | 41.8 | 19.2 | 0.9 | −4.6 | 35.4 |
| yy | 41.8 | 42.9 | 19.7 | −4.7 | 0.2 | 25.1 |
| zz | 19.2 | 19.7 | 63.1 | −0.5 | −0.5 | −1.6 |
| yz | 0.9 | −4.7 | −0.5 | 11.7 | 2.1 | 0.0 |
| xz | −4.6 | 0.2 | −0.5 | 2.1 | 12.3 | 0.7 |
| xy | 35.4 | 25.1 | −1.6 | 0.0 | 0.7 | 42.9 |

Its least eigenvalue is 3.4 GPa, so it resists every strain. Its inverse is the compliance S, and one over the sum of S's upper left nine entries is the static bulk modulus under even pressure, 23.9 GPa.

#### Grüneisen parameters

The force constants were calculated again in each of the twelve strained cells. A mode with eigenvector e and angular frequency ω then has γᵢ = −⟨e|∂D/∂εᵢ|e⟩/(2ω²) = −∂ln ω/∂εᵢ, where D is the dynamical matrix, and its volume parameter is the mean of γ along x, y and z. The optical modes at Γ are these. Each tensor is given the relaxed structure's symmetry, since a supercell can have less. Modes within 0.005 THz share their mean. No separate long-range electric term is added to the phonons, so the splitting of longitudinal from transverse optical modes is missing at Γ and rough near it.

| Mode | THz | Mostly | γ xx | γ yy | γ zz | γ volume |
| --- | --- | --- | --- | --- | --- | --- |
| 4 | 0.61 | Ir 74% | −0.66 | −0.88 | −0.32 | −0.62 |
| 5 | 0.67 | Ir 78% | 2.55 | 2.43 | 4.00 | 3.00 |
| 6 | 0.93 | K 39% | −0.06 | −0.14 | −1.39 | −0.53 |
| 7 | 1.01 | K 42% | 4.09 | 3.78 | 4.26 | 4.04 |
| 8 | 1.27 | Ir 44% | −1.21 | −0.58 | 0.19 | −0.53 |
| 9 | 1.29 | Ir 29% | 3.90 | 3.72 | 3.29 | 3.64 |
| 10 | 1.38 | Ir 51% | 0.63 | 0.55 | 1.52 | 0.90 |
| 11 | 1.38 | Ir 47% | 0.63 | 0.55 | 1.52 | 0.90 |
| 12 | 1.61 | K 40% | −0.12 | 0.33 | 1.59 | 0.60 |
| 13 | 1.69 | Ir 69% | −1.97 | −1.09 | 0.84 | −0.74 |
| 14 | 1.77 | Ir 61% | −0.68 | −0.37 | 1.70 | 0.22 |
| 15 | 1.98 | K 58% | 0.45 | 0.47 | 2.52 | 1.15 |
| 16 | 1.98 | K 51% | 0.45 | 0.47 | 2.52 | 1.15 |
| 17 | 2.13 | K 60% | 1.13 | 1.01 | 3.10 | 1.75 |
| 18 | 2.13 | K 64% | 1.13 | 1.01 | 3.10 | 1.75 |
| 19 | 2.29 | K 48% | 1.87 | 1.81 | 2.15 | 1.94 |
| 20 | 2.32 | O 50% | 0.98 | 0.92 | −0.47 | 0.48 |
| 21 | 2.36 | K 51% | 2.07 | 1.83 | 1.42 | 1.77 |
| 22 | 2.37 | K 54% | 2.15 | 1.80 | 3.37 | 2.44 |
| 23 | 2.37 | K 71% | 2.15 | 1.80 | 3.37 | 2.44 |
| 24 | 2.44 | K 43% | 0.71 | 0.61 | 0.74 | 0.69 |
| 25 | 2.49 | K 53% | 2.48 | 2.20 | 2.68 | 2.45 |
| 26 | 2.50 | Ir 35% | 1.52 | 1.37 | 1.74 | 1.55 |
| 27 | 2.59 | K 75% | 0.86 | 0.74 | 2.11 | 1.23 |
| 28 | 2.60 | Ir 45% | 0.86 | 0.74 | 2.11 | 1.23 |
| 29 | 2.64 | K 50% | 1.89 | 1.87 | 2.69 | 2.15 |
| 30 | 2.65 | K 62% | 2.80 | 2.41 | 2.15 | 2.46 |
| 31 | 2.66 | K 73% | 1.48 | 1.40 | 3.11 | 2.00 |
| 32 | 2.73 | K 45% | 1.70 | 1.67 | 2.54 | 1.97 |
| 33 | 2.80 | K 59% | 0.45 | 0.37 | 1.25 | 0.69 |
| 34 | 2.86 | K 56% | 1.07 | 1.10 | 2.44 | 1.54 |
| 35 | 2.90 | K 50% | 2.21 | 1.97 | 1.59 | 1.93 |
| 36 | 2.92 | K 69% | 1.19 | 1.26 | 1.78 | 1.41 |
| 37 | 2.96 | K 79% | 0.21 | 0.25 | 2.45 | 0.97 |
| 38 | 2.99 | K 41% | 0.90 | 0.84 | 2.23 | 1.32 |
| 39 | 3.02 | K 39% | 1.44 | 1.25 | 1.56 | 1.42 |
| 40 | 3.05 | K 53% | 1.22 | 1.15 | 2.45 | 1.61 |
| 41 | 3.12 | K 51% | 1.02 | 0.90 | 1.46 | 1.13 |
| 42 | 3.15 | K 47% | 0.65 | 0.67 | 2.51 | 1.28 |
| 43 | 3.31 | K 73% | 0.54 | 0.51 | 2.35 | 1.14 |
| 44 | 3.35 | K 58% | 1.16 | 1.06 | 2.00 | 1.41 |
| 45 | 3.41 | K 75% | 2.23 | 1.95 | 2.46 | 2.21 |
| 46 | 3.47 | K 69% | 1.75 | 1.53 | 2.47 | 1.92 |
| 47 | 3.73 | Ir 57% | −0.05 | 0.17 | 0.80 | 0.31 |
| 48 | 3.87 | K 64% | 1.70 | 1.83 | 5.45 | 2.99 |
| 49 | 3.89 | Ir 55% | 0.16 | 0.53 | 0.79 | 0.49 |
| 50 | 3.91 | O 47% | 0.95 | 1.16 | 1.46 | 1.19 |
| 51 | 3.95 | K 50% | −0.37 | 0.18 | 0.88 | 0.23 |
| 52 | 3.97 | O 52% | 1.12 | 1.30 | 1.54 | 1.32 |
| 53 | 4.16 | K 63% | 2.01 | 2.07 | 5.09 | 3.06 |
| 54 | 4.18 | O 51% | 0.72 | 0.92 | 1.84 | 1.16 |
| 55 | 4.25 | K 83% | 1.45 | 1.45 | 2.64 | 1.85 |
| 56 | 4.27 | K 62% | 2.44 | 2.42 | 4.33 | 3.06 |
| 57 | 4.29 | K 56% | 0.73 | 0.94 | 2.01 | 1.23 |
| 58 | 4.39 | K 70% | 1.69 | 1.81 | 2.61 | 2.04 |
| 59 | 4.45 | K 68% | 1.45 | 1.53 | 2.48 | 1.82 |
| 60 | 4.47 | K 91% | 1.27 | 1.37 | 2.77 | 1.80 |
| 61 | 4.50 | K 69% | 1.58 | 1.71 | 3.05 | 2.11 |
| 62 | 4.50 | K 95% | 1.58 | 1.71 | 3.05 | 2.11 |
| 63 | 4.51 | K 54% | 1.34 | 1.47 | 2.60 | 1.80 |
| 64 | 4.55 | K 56% | 1.07 | 1.13 | 1.89 | 1.36 |
| 65 | 4.57 | K 58% | 0.92 | 1.12 | 1.75 | 1.27 |
| 66 | 4.58 | K 91% | 1.77 | 1.82 | 3.14 | 2.24 |
| 67 | 4.63 | K 88% | 0.89 | 1.01 | 1.56 | 1.16 |
| 68 | 4.68 | K 93% | 0.78 | 0.99 | 1.28 | 1.02 |
| 69 | 4.75 | K 57% | 1.84 | 1.92 | 1.85 | 1.87 |
| 70 | 4.78 | K 90% | 1.34 | 1.42 | 2.23 | 1.66 |
| 71 | 4.89 | K 57% | 0.98 | 1.13 | 2.27 | 1.46 |
| 72 | 4.94 | K 51% | 0.97 | 1.20 | 2.81 | 1.66 |
| 73 | 5.00 | K 43% | 0.69 | 0.97 | 2.01 | 1.22 |
| 74 | 5.02 | K 35% | −0.03 | 0.30 | 1.86 | 0.71 |
| 75 | 5.02 | K 43% | 0.96 | 1.02 | 1.54 | 1.17 |
| 76 | 5.04 | Ir 47% | 0.87 | 0.85 | 1.17 | 0.97 |
| 77 | 5.06 | K 56% | 0.98 | 1.10 | 2.12 | 1.40 |
| 78 | 5.08 | K 55% | 0.65 | 0.84 | 2.06 | 1.19 |
| 79 | 5.10 | K 41% | 1.06 | 1.20 | 1.94 | 1.40 |
| 80 | 5.14 | K 52% | 1.39 | 1.58 | 2.54 | 1.84 |
| 81 | 5.18 | K 52% | 1.16 | 1.28 | 1.41 | 1.28 |
| 82 | 5.21 | K 47% | 1.89 | 2.02 | 3.61 | 2.51 |
| 83 | 5.25 | K 46% | 1.16 | 1.26 | 2.08 | 1.50 |
| 84 | 5.34 | K 49% | 1.36 | 1.51 | 2.31 | 1.73 |
| 85 | 5.40 | Ir 50% | −0.23 | 0.04 | 1.03 | 0.28 |
| 86 | 5.44 | O 51% | 1.12 | 1.19 | 1.10 | 1.14 |
| 87 | 5.48 | K 54% | 1.02 | 1.12 | 2.02 | 1.38 |
| 88 | 5.55 | O 78% | 0.89 | 1.17 | 1.77 | 1.28 |
| 89 | 5.57 | O 81% | 1.04 | 1.33 | 1.73 | 1.37 |
| 90 | 5.70 | K 50% | 1.52 | 1.49 | 2.15 | 1.72 |
| 91 | 5.73 | O 69% | 1.17 | 1.50 | 1.60 | 1.43 |
| 92 | 5.76 | O 64% | 1.20 | 1.50 | 1.80 | 1.50 |
| 93 | 5.80 | K 54% | 1.58 | 1.54 | 2.13 | 1.75 |
| 94 | 5.82 | K 58% | 1.45 | 1.44 | 2.15 | 1.68 |
| 95 | 5.90 | O 69% | 0.70 | 0.82 | 1.18 | 0.90 |
| 96 | 6.13 | K 53% | 1.25 | 1.29 | 2.33 | 1.63 |
| 97 | 6.29 | O 65% | −0.29 | 0.13 | 0.95 | 0.26 |
| 98 | 6.43 | O 67% | −0.50 | −0.01 | 1.66 | 0.38 |
| 99 | 6.88 | Ir 88% | 2.44 | 1.83 | 0.05 | 1.44 |
| 100 | 6.95 | Ir 88% | 2.52 | 1.93 | 0.15 | 1.53 |
| 101 | 7.10 | O 95% | −0.08 | 0.05 | 0.00 | −0.01 |
| 102 | 7.38 | O 99% | 0.05 | 0.23 | 0.35 | 0.21 |
| 103 | 7.82 | O 67% | −0.79 | −0.52 | 0.28 | −0.34 |
| 104 | 7.85 | O 56% | −0.51 | −0.30 | 0.26 | −0.19 |
| 105 | 8.21 | O 98% | 0.09 | 0.19 | 0.23 | 0.17 |
| 106 | 8.36 | O 96% | 0.01 | 0.08 | 0.37 | 0.15 |
| 107 | 8.56 | Ir 74% | 0.64 | 0.54 | 0.31 | 0.50 |
| 108 | 8.65 | Ir 65% | 0.45 | 0.46 | 0.41 | 0.44 |
| 109 | 8.88 | O 88% | 0.67 | 0.62 | 0.13 | 0.47 |
| 110 | 9.14 | O 88% | 0.38 | 0.37 | 0.59 | 0.45 |
| 111 | 9.77 | O 88% | 0.21 | 0.26 | 0.19 | 0.22 |
| 112 | 9.91 | O 88% | 0.08 | 0.14 | 0.43 | 0.22 |
| 113 | 10.60 | O 99% | 0.21 | 0.26 | 0.21 | 0.23 |
| 114 | 10.61 | O 99% | 0.15 | 0.21 | 0.21 | 0.19 |
| 115 | 10.90 | O 98% | 0.26 | 0.28 | 0.55 | 0.36 |
| 116 | 10.94 | O 98% | 0.26 | 0.27 | 0.56 | 0.36 |
| 117 | 10.97 | O 98% | 0.27 | 0.27 | 0.48 | 0.34 |
| 118 | 10.98 | O 99% | 0.25 | 0.29 | 0.20 | 0.25 |
| 119 | 10.99 | O 100% | 0.23 | 0.27 | 0.17 | 0.22 |
| 120 | 11.02 | O 99% | 0.29 | 0.30 | 0.54 | 0.38 |
| 121 | 11.63 | O 81% | −0.02 | −0.01 | 0.24 | 0.07 |
| 122 | 11.65 | O 82% | −0.01 | 0.00 | 0.24 | 0.08 |
| 123 | 12.00 | O 80% | 0.14 | 0.13 | 0.33 | 0.20 |
| 124 | 12.01 | O 79% | 0.14 | 0.13 | 0.33 | 0.20 |
| 125 | 12.04 | O 80% | 0.10 | 0.13 | 0.17 | 0.14 |
| 126 | 12.05 | O 80% | 0.08 | 0.11 | 0.18 | 0.12 |
| 127 | 12.07 | O 80% | 0.09 | 0.09 | 0.16 | 0.12 |
| 128 | 12.10 | O 83% | 0.09 | 0.13 | 0.20 | 0.14 |
| 129 | 12.11 | O 80% | 0.10 | 0.10 | 0.25 | 0.15 |
| 130 | 12.12 | O 83% | 0.14 | 0.17 | 0.21 | 0.17 |
| 131 | 12.29 | O 81% | 0.17 | 0.17 | 0.31 | 0.22 |
| 132 | 12.31 | O 81% | 0.17 | 0.17 | 0.33 | 0.22 |
| 133 | 12.94 | O 97% | 1.12 | 0.91 | 0.48 | 0.84 |
| 134 | 13.03 | O 98% | 1.11 | 0.91 | 0.25 | 0.76 |
| 135 | 13.60 | O 98% | 1.15 | 0.92 | 0.77 | 0.94 |
| 136 | 13.63 | O 98% | 1.16 | 0.92 | 0.69 | 0.92 |
| 137 | 13.90 | O 90% | 0.76 | 0.59 | 0.39 | 0.58 |
| 138 | 13.91 | O 90% | 0.80 | 0.64 | 0.42 | 0.62 |
| 139 | 14.07 | O 98% | 1.23 | 1.02 | 0.27 | 0.84 |
| 140 | 14.35 | O 97% | 0.58 | 0.46 | 0.35 | 0.46 |
| 141 | 14.42 | O 97% | 0.84 | 0.66 | 0.33 | 0.61 |
| 142 | 14.42 | O 98% | 0.84 | 0.66 | 0.33 | 0.61 |
| 143 | 15.83 | O 99% | 1.43 | 1.09 | 0.53 | 1.02 |
| 144 | 16.09 | O 94% | 1.01 | 0.75 | 0.43 | 0.73 |
| 145 | 16.17 | O 83% | 1.11 | 0.86 | 0.43 | 0.80 |
| 146 | 16.22 | O 87% | 1.07 | 0.80 | 0.58 | 0.82 |
| 147 | 17.19 | O 94% | 1.00 | 0.78 | 0.36 | 0.71 |
| 148 | 17.30 | O 95% | 1.08 | 0.84 | 0.27 | 0.73 |
| 149 | 17.61 | O 95% | 0.65 | 0.52 | 0.44 | 0.54 |
| 150 | 17.67 | O 94% | 0.43 | 0.31 | 0.40 | 0.38 |
| 151 | 17.74 | O 93% | 0.57 | 0.46 | 0.42 | 0.48 |
| 152 | 17.86 | O 93% | 0.60 | 0.49 | 0.42 | 0.51 |
| 153 | 18.39 | O 96% | 1.19 | 0.92 | 0.28 | 0.80 |
| 154 | 18.55 | O 96% | 0.91 | 0.67 | 0.35 | 0.64 |
| 155 | 18.68 | O 91% | 1.10 | 0.86 | 0.25 | 0.73 |
| 156 | 18.82 | O 91% | 0.88 | 0.65 | 0.30 | 0.61 |
| 157 | 20.15 | O 92% | 0.71 | 0.59 | 0.41 | 0.57 |
| 158 | 20.33 | O 89% | 0.51 | 0.38 | 0.41 | 0.44 |
| 159 | 20.77 | O 98% | 0.13 | 0.09 | 0.40 | 0.21 |
| 160 | 20.87 | O 96% | 0.18 | 0.11 | 0.46 | 0.25 |
| 161 | 20.96 | O 98% | 0.28 | 0.22 | 0.41 | 0.30 |
| 162 | 21.54 | O 99% | 0.30 | 0.24 | 0.40 | 0.31 |
| 163 | 22.01 | O 88% | 0.50 | 0.38 | 0.29 | 0.39 |
| 164 | 22.59 | O 88% | 0.54 | 0.42 | 0.27 | 0.41 |
| 165 | 25.53 | O 90% | 0.02 | 0.01 | −0.03 | 0.00 |
| 166 | 25.62 | O 92% | 0.00 | 0.00 | 0.00 | 0.00 |
| 167 | 25.72 | O 98% | 0.08 | 0.07 | 0.11 | 0.09 |
| 168 | 25.75 | O 99% | 0.06 | 0.05 | 0.14 | 0.08 |
| 169 | 26.50 | O 74% | 0.05 | 0.06 | 0.23 | 0.11 |
| 170 | 26.50 | O 73% | 0.05 | 0.06 | 0.23 | 0.11 |
| 171 | 26.87 | O 68% | 0.05 | 0.03 | 0.08 | 0.06 |
| 172 | 26.92 | O 67% | 0.02 | 0.01 | 0.07 | 0.03 |
| 173 | 27.05 | O 66% | 0.11 | 0.10 | 0.33 | 0.18 |
| 174 | 27.06 | O 66% | 0.10 | 0.10 | 0.32 | 0.17 |
| 175 | 27.31 | O 66% | 0.08 | 0.08 | 0.26 | 0.14 |
| 176 | 27.31 | O 66% | 0.04 | 0.05 | 0.24 | 0.11 |
| 177 | 27.60 | O 66% | 0.09 | 0.11 | 0.22 | 0.14 |
| 178 | 27.63 | O 66% | 0.07 | 0.08 | 0.24 | 0.13 |
| 179 | 27.75 | O 67% | 0.15 | 0.14 | 0.25 | 0.18 |
| 180 | 27.82 | O 67% | 0.15 | 0.14 | 0.25 | 0.18 |

Over the whole mesh, with the branches numbered by frequency at each wave vector:

| Branch | Range (THz) | Mean γ | Its standard deviation | Heat capacity at 300 K (k) | Mostly |
| --- | --- | --- | --- | --- | --- |
| 1 | 0.07 to 0.88 | 0.29 | 1.62 | 0.994 | Ir 55% |
| 2 | 0.18 to 0.97 | 0.17 | 1.47 | 0.999 | Ir 62% |
| 3 | 0.35 to 1.00 | 1.36 | 0.92 | 0.998 | Ir 51% |
| 4 | 0.53 to 1.13 | 1.30 | 0.77 | 0.998 | Ir 47% |
| 5 | 0.64 to 1.21 | 1.21 | 0.82 | 0.997 | Ir 46% |
| 6 | 0.96 to 1.31 | 1.22 | 0.82 | 0.997 | Ir 45% |
| 7 | 1.01 to 1.39 | 1.79 | 1.07 | 0.997 | Ir 38% |
| 8 | 1.17 to 1.45 | 1.31 | 1.03 | 0.996 | Ir 41% |
| 9 | 1.22 to 1.60 | 1.41 | 0.85 | 0.996 | Ir 43% |
| 10 | 1.27 to 1.70 | 1.49 | 0.86 | 0.995 | Ir 41% |
| 11 | 1.34 to 1.81 | 1.39 | 0.75 | 0.995 | Ir 38% |
| 12 | 1.43 to 1.91 | 1.52 | 0.84 | 0.994 | Ir 36% |
| 13 | 1.46 to 1.97 | 1.42 | 0.92 | 0.993 | K 34% |
| 14 | 1.48 to 2.00 | 1.46 | 1.00 | 0.993 | K 35% |
| 15 | 1.62 to 2.10 | 1.47 | 0.70 | 0.992 | K 43% |
| 16 | 1.71 to 2.12 | 1.69 | 0.71 | 0.991 | K 49% |
| 17 | 1.87 to 2.17 | 1.47 | 0.33 | 0.991 | K 52% |
| 18 | 1.99 to 2.31 | 1.49 | 0.72 | 0.990 | K 47% |
| 19 | 2.08 to 2.32 | 1.54 | 0.45 | 0.990 | K 48% |
| 20 | 2.16 to 2.35 | 1.49 | 0.46 | 0.989 | K 50% |
| 21 | 2.19 to 2.43 | 1.61 | 0.49 | 0.989 | K 52% |
| 22 | 2.25 to 2.48 | 1.59 | 0.40 | 0.988 | K 53% |
| 23 | 2.31 to 2.51 | 1.51 | 0.50 | 0.988 | K 53% |
| 24 | 2.35 to 2.55 | 1.60 | 0.43 | 0.987 | K 56% |
| 25 | 2.39 to 2.59 | 1.55 | 0.34 | 0.987 | K 57% |
| 26 | 2.44 to 2.62 | 1.64 | 0.32 | 0.987 | K 59% |
| 27 | 2.49 to 2.65 | 1.61 | 0.29 | 0.986 | K 61% |
| 28 | 2.54 to 2.69 | 1.58 | 0.25 | 0.985 | K 61% |
| 29 | 2.60 to 2.72 | 1.67 | 0.28 | 0.985 | K 62% |
| 30 | 2.66 to 2.76 | 1.63 | 0.31 | 0.985 | K 61% |
| 31 | 2.67 to 2.82 | 1.57 | 0.35 | 0.984 | K 61% |
| 32 | 2.72 to 2.88 | 1.42 | 0.31 | 0.984 | K 60% |
| 33 | 2.75 to 2.91 | 1.37 | 0.26 | 0.983 | K 61% |
| 34 | 2.81 to 2.94 | 1.51 | 0.25 | 0.982 | K 62% |
| 35 | 2.87 to 3.02 | 1.51 | 0.25 | 0.982 | K 61% |
| 36 | 2.90 to 3.11 | 1.54 | 0.32 | 0.981 | K 58% |
| 37 | 2.96 to 3.18 | 1.38 | 0.32 | 0.980 | K 56% |
| 38 | 2.99 to 3.26 | 1.40 | 0.32 | 0.979 | K 55% |
| 39 | 3.03 to 3.40 | 1.33 | 0.35 | 0.978 | K 47% |
| 40 | 3.09 to 3.47 | 1.38 | 0.30 | 0.977 | K 51% |
| 41 | 3.14 to 3.54 | 1.28 | 0.30 | 0.976 | K 50% |
| 42 | 3.17 to 3.57 | 1.28 | 0.28 | 0.976 | K 53% |
| 43 | 3.28 to 3.64 | 1.30 | 0.22 | 0.975 | K 53% |
| 44 | 3.36 to 3.66 | 1.34 | 0.25 | 0.974 | K 55% |
| 45 | 3.40 to 3.71 | 1.34 | 0.27 | 0.973 | K 58% |
| 46 | 3.46 to 3.76 | 1.37 | 0.24 | 0.973 | K 54% |
| 47 | 3.54 to 3.83 | 1.13 | 0.54 | 0.971 | K 42% |
| 48 | 3.62 to 3.89 | 1.19 | 0.46 | 0.971 | K 44% |
| 49 | 3.72 to 3.92 | 1.80 | 0.63 | 0.970 | K 49% |
| 50 | 3.76 to 3.95 | 1.38 | 0.24 | 0.969 | K 46% |
| 51 | 3.84 to 4.05 | 1.35 | 0.22 | 0.968 | K 48% |
| 52 | 3.88 to 4.09 | 1.41 | 0.39 | 0.967 | K 48% |
| 53 | 3.93 to 4.15 | 1.46 | 0.39 | 0.966 | K 54% |
| 54 | 4.00 to 4.20 | 1.38 | 0.23 | 0.965 | K 55% |
| 55 | 4.05 to 4.25 | 1.47 | 0.25 | 0.964 | K 53% |
| 56 | 4.11 to 4.28 | 1.69 | 0.40 | 0.963 | K 57% |
| 57 | 4.15 to 4.30 | 1.69 | 0.34 | 0.963 | K 57% |
| 58 | 4.21 to 4.42 | 1.72 | 0.26 | 0.962 | K 62% |
| 59 | 4.25 to 4.45 | 1.65 | 0.18 | 0.961 | K 64% |
| 60 | 4.28 to 4.47 | 1.76 | 0.22 | 0.961 | K 65% |
| 61 | 4.32 to 4.49 | 1.64 | 0.21 | 0.960 | K 65% |
| 62 | 4.35 to 4.52 | 1.70 | 0.30 | 0.959 | K 60% |
| 63 | 4.40 to 4.54 | 1.81 | 0.24 | 0.958 | K 68% |
| 64 | 4.43 to 4.58 | 1.80 | 0.22 | 0.958 | K 65% |
| 65 | 4.48 to 4.63 | 1.83 | 0.20 | 0.957 | K 63% |
| 66 | 4.52 to 4.66 | 1.70 | 0.21 | 0.956 | K 63% |
| 67 | 4.57 to 4.71 | 1.67 | 0.24 | 0.955 | K 66% |
| 68 | 4.60 to 4.77 | 1.56 | 0.19 | 0.954 | K 65% |
| 69 | 4.64 to 4.85 | 1.48 | 0.23 | 0.954 | K 62% |
| 70 | 4.67 to 4.90 | 1.51 | 0.27 | 0.953 | K 61% |
| 71 | 4.71 to 4.93 | 1.43 | 0.25 | 0.952 | K 55% |
| 72 | 4.73 to 4.95 | 1.45 | 0.21 | 0.951 | K 54% |
| 73 | 4.78 to 4.99 | 1.39 | 0.21 | 0.951 | K 52% |
| 74 | 4.84 to 5.01 | 1.42 | 0.37 | 0.950 | K 51% |
| 75 | 4.89 to 5.02 | 1.49 | 0.35 | 0.949 | K 53% |
| 76 | 4.92 to 5.05 | 1.55 | 0.24 | 0.949 | K 52% |
| 77 | 4.95 to 5.09 | 1.54 | 0.22 | 0.948 | K 52% |
| 78 | 4.98 to 5.12 | 1.61 | 0.21 | 0.947 | K 52% |
| 79 | 5.01 to 5.16 | 1.64 | 0.30 | 0.947 | K 53% |
| 80 | 5.03 to 5.20 | 1.71 | 0.28 | 0.946 | K 54% |
| 81 | 5.06 to 5.23 | 1.65 | 0.30 | 0.946 | K 53% |
| 82 | 5.10 to 5.27 | 1.78 | 0.28 | 0.945 | K 53% |
| 83 | 5.16 to 5.31 | 1.73 | 0.26 | 0.944 | K 53% |
| 84 | 5.19 to 5.40 | 1.59 | 0.32 | 0.943 | K 50% |
| 85 | 5.21 to 5.43 | 1.47 | 0.27 | 0.942 | K 52% |
| 86 | 5.27 to 5.51 | 1.42 | 0.14 | 0.940 | K 54% |
| 87 | 5.33 to 5.56 | 1.38 | 0.17 | 0.939 | K 48% |
| 88 | 5.49 to 5.59 | 1.34 | 0.23 | 0.937 | O 50% |
| 89 | 5.55 to 5.66 | 1.36 | 0.10 | 0.936 | O 68% |
| 90 | 5.59 to 5.72 | 1.43 | 0.11 | 0.935 | O 59% |
| 91 | 5.67 to 5.74 | 1.61 | 0.12 | 0.934 | O 48% |
| 92 | 5.72 to 5.76 | 1.54 | 0.06 | 0.933 | O 54% |
| 93 | 5.72 to 5.82 | 1.60 | 0.10 | 0.932 | O 46% |
| 94 | 5.74 to 5.90 | 1.53 | 0.14 | 0.931 | K 46% |
| 95 | 5.77 to 6.03 | 1.38 | 0.23 | 0.930 | O 53% |
| 96 | 6.01 to 6.13 | 1.50 | 0.19 | 0.925 | K 50% |
| 97 | 6.23 to 6.84 | 0.15 | 0.20 | 0.917 | O 73% |
| 98 | 6.30 to 6.90 | 0.17 | 0.24 | 0.914 | O 72% |
| 99 | 6.88 to 7.39 | 0.52 | 0.68 | 0.898 | Ir 55% |
| 100 | 6.95 to 7.41 | 0.40 | 0.75 | 0.897 | O 52% |
| 101 | 7.00 to 7.83 | 0.28 | 0.36 | 0.891 | O 77% |
| 102 | 7.25 to 7.83 | 0.31 | 0.23 | 0.888 | O 79% |
| 103 | 7.54 to 7.86 | 0.16 | 0.54 | 0.883 | O 53% |
| 104 | 7.56 to 7.90 | 0.09 | 0.35 | 0.882 | O 67% |
| 105 | 7.98 to 8.26 | 0.23 | 0.14 | 0.870 | O 90% |
| 106 | 8.01 to 8.36 | 0.22 | 0.13 | 0.868 | O 89% |
| 107 | 8.01 to 8.56 | 0.55 | 0.04 | 0.864 | Ir 77% |
| 108 | 8.02 to 8.65 | 0.54 | 0.05 | 0.863 | Ir 71% |
| 109 | 8.81 to 9.51 | 0.38 | 0.06 | 0.838 | O 85% |
| 110 | 9.09 to 9.60 | 0.37 | 0.06 | 0.833 | O 87% |
| 111 | 9.59 to 9.92 | 0.26 | 0.02 | 0.820 | O 88% |
| 112 | 9.70 to 10.04 | 0.25 | 0.02 | 0.815 | O 88% |
| 113 | 10.60 to 10.70 | 0.22 | 0.01 | 0.790 | O 99% |
| 114 | 10.61 to 10.71 | 0.18 | 0.01 | 0.789 | O 99% |
| 115 | 10.74 to 10.90 | 0.28 | 0.04 | 0.784 | O 99% |
| 116 | 10.76 to 10.94 | 0.25 | 0.05 | 0.783 | O 99% |
| 117 | 10.80 to 10.97 | 0.30 | 0.05 | 0.782 | O 99% |
| 118 | 10.84 to 10.97 | 0.31 | 0.04 | 0.781 | O 99% |
| 119 | 10.98 to 11.13 | 0.36 | 0.03 | 0.776 | O 99% |
| 120 | 11.02 to 11.16 | 0.39 | 0.01 | 0.775 | O 99% |
| 121 | 11.63 to 11.76 | 0.08 | 0.01 | 0.753 | O 80% |
| 122 | 11.65 to 11.77 | 0.08 | 0.01 | 0.752 | O 80% |
| 123 | 11.95 to 12.01 | 0.13 | 0.02 | 0.743 | O 81% |
| 124 | 11.96 to 12.02 | 0.14 | 0.02 | 0.743 | O 81% |
| 125 | 12.00 to 12.05 | 0.15 | 0.01 | 0.741 | O 81% |
| 126 | 12.02 to 12.06 | 0.14 | 0.01 | 0.741 | O 82% |
| 127 | 12.03 to 12.13 | 0.18 | 0.03 | 0.739 | O 80% |
| 128 | 12.07 to 12.14 | 0.18 | 0.02 | 0.738 | O 81% |
| 129 | 12.10 to 12.19 | 0.17 | 0.02 | 0.737 | O 81% |
| 130 | 12.12 to 12.20 | 0.18 | 0.01 | 0.737 | O 82% |
| 131 | 12.19 to 12.29 | 0.21 | 0.01 | 0.733 | O 81% |
| 132 | 12.21 to 12.31 | 0.21 | 0.01 | 0.733 | O 81% |
| 133 | 12.94 to 13.71 | 0.81 | 0.02 | 0.697 | O 97% |
| 134 | 12.95 to 13.76 | 0.78 | 0.03 | 0.695 | O 98% |
| 135 | 13.46 to 13.96 | 0.90 | 0.07 | 0.678 | O 97% |
| 136 | 13.52 to 14.05 | 0.85 | 0.05 | 0.676 | O 96% |
| 137 | 13.90 to 14.16 | 0.60 | 0.07 | 0.669 | O 92% |
| 138 | 13.91 to 14.16 | 0.62 | 0.05 | 0.669 | O 92% |
| 139 | 14.02 to 14.23 | 0.75 | 0.12 | 0.665 | O 96% |
| 140 | 14.15 to 14.37 | 0.56 | 0.11 | 0.659 | O 96% |
| 141 | 14.24 to 14.54 | 0.65 | 0.17 | 0.656 | O 96% |
| 142 | 14.25 to 14.61 | 0.67 | 0.17 | 0.654 | O 96% |
| 143 | 14.62 to 15.92 | 1.00 | 0.03 | 0.619 | O 94% |
| 144 | 14.67 to 16.16 | 0.84 | 0.04 | 0.613 | O 92% |
| 145 | 16.18 to 16.78 | 0.79 | 0.02 | 0.578 | O 90% |
| 146 | 16.22 to 16.81 | 0.75 | 0.02 | 0.575 | O 91% |
| 147 | 16.85 to 17.19 | 0.71 | 0.02 | 0.557 | O 94% |
| 148 | 16.87 to 17.30 | 0.72 | 0.00 | 0.554 | O 95% |
| 149 | 17.53 to 17.67 | 0.48 | 0.07 | 0.537 | O 94% |
| 150 | 17.55 to 17.71 | 0.47 | 0.10 | 0.536 | O 94% |
| 151 | 17.70 to 17.89 | 0.51 | 0.03 | 0.531 | O 94% |
| 152 | 17.72 to 17.92 | 0.44 | 0.05 | 0.529 | O 94% |
| 153 | 18.38 to 18.57 | 0.79 | 0.01 | 0.507 | O 95% |
| 154 | 18.53 to 18.64 | 0.68 | 0.05 | 0.502 | O 95% |
| 155 | 18.64 to 18.73 | 0.71 | 0.05 | 0.499 | O 92% |
| 156 | 18.71 to 18.86 | 0.62 | 0.01 | 0.495 | O 92% |
| 157 | 20.15 to 20.66 | 0.51 | 0.06 | 0.439 | O 94% |
| 158 | 20.33 to 20.80 | 0.39 | 0.08 | 0.433 | O 92% |
| 159 | 20.63 to 20.94 | 0.30 | 0.08 | 0.428 | O 97% |
| 160 | 20.74 to 21.12 | 0.28 | 0.07 | 0.424 | O 96% |
| 161 | 20.90 to 21.29 | 0.30 | 0.08 | 0.420 | O 95% |
| 162 | 20.97 to 21.47 | 0.29 | 0.04 | 0.415 | O 95% |
| 163 | 21.38 to 22.25 | 0.40 | 0.01 | 0.397 | O 88% |
| 164 | 21.48 to 22.54 | 0.40 | 0.01 | 0.393 | O 88% |
| 165 | 25.49 to 25.65 | 0.02 | 0.02 | 0.289 | O 92% |
| 166 | 25.59 to 25.71 | 0.02 | 0.02 | 0.287 | O 94% |
| 167 | 25.72 to 25.76 | 0.08 | 0.01 | 0.285 | O 98% |
| 168 | 25.75 to 25.79 | 0.08 | 0.00 | 0.284 | O 99% |
| 169 | 26.26 to 26.66 | 0.11 | 0.01 | 0.267 | O 73% |
| 170 | 26.26 to 26.69 | 0.09 | 0.01 | 0.267 | O 71% |
| 171 | 26.83 to 27.05 | 0.13 | 0.04 | 0.256 | O 67% |
| 172 | 26.84 to 27.08 | 0.12 | 0.05 | 0.256 | O 67% |
| 173 | 27.03 to 27.28 | 0.14 | 0.02 | 0.252 | O 66% |
| 174 | 27.04 to 27.31 | 0.12 | 0.02 | 0.251 | O 67% |
| 175 | 27.24 to 27.53 | 0.14 | 0.02 | 0.246 | O 66% |
| 176 | 27.25 to 27.56 | 0.13 | 0.02 | 0.245 | O 66% |
| 177 | 27.48 to 27.71 | 0.16 | 0.03 | 0.242 | O 67% |
| 178 | 27.54 to 27.71 | 0.15 | 0.03 | 0.241 | O 66% |
| 179 | 27.72 to 28.06 | 0.14 | 0.01 | 0.235 | O 67% |
| 180 | 27.74 to 28.08 | 0.13 | 0.02 | 0.234 | O 67% |

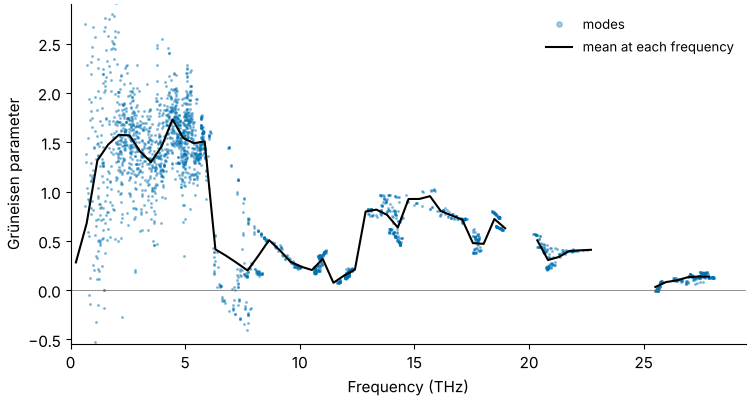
The volume Grüneisen parameters of 2,500 modes of S2 picked at random from the mesh, of which 32 lie outside the plot. A positive one softens as the crystal swells. Modes with a negative one hold 3.0% of the heat capacity at 300 K.

#### Expansion to first order

Warming at a fixed cell builds up a thermal pressure, positive in compression, whose slope with temperature is Σ c·γᵢ/V over the modes, where c is a mode's heat capacity. Letting the cell yield turns that into α = S·Σ c·γ/V. At 300 K, Cv = 2.3983 k per atom and V = 17.963 Å³ per atom, so Cv/V = 1.8434 MPa/K.

| Direction | γ, weighted by heat capacity | Thermal pressure's slope (MPa/K) | α (10⁻⁶/K) |
| --- | --- | --- | --- |
| xx | 0.905 | 1.668 | 22.91 |
| yy | 0.925 | 1.705 | 27.85 |
| zz | 1.435 | 2.646 | 25.30 |
| yz | −0.062 | −0.115 | 0.48 |
| xz | −0.071 | −0.131 | 0.57 |
| xy | −0.076 | −0.140 | −37.52 |

The first three add up to a volume coefficient of 76.1×10⁻⁶/K, and the shears are engineering strains. The tensor's principal values are 6.5, 25.3, 44.3×10⁻⁶/K. Zero-point motion alone swells the static cell by 0.98% in volume. The heat capacity at constant pressure adds T·V·α·C·α, which is 0.0616 k per atom at 300 K.

| T (K) | γ = αBV/Cv | α along a (10⁻⁶/K) | along b | along c | α volume | Volume over the static one (%) | Cp (J/(K mol of atoms)) |
| --- | --- | --- | --- | --- | --- | --- | --- |
| 30 | 1.294 | 1.18 | 8.83 | 4.01 | 13.81 | 0.998 | 2.760 |
| 40 | 1.286 | 1.84 | 12.77 | 7.18 | 21.61 | 1.016 | 4.350 |
| 50 | 1.289 | 2.36 | 16.96 | 10.15 | 29.35 | 1.042 | 5.900 |
| 75 | 1.280 | 3.20 | 26.15 | 15.60 | 44.95 | 1.136 | 9.123 |
| 100 | 1.244 | 3.74 | 32.41 | 18.76 | 54.95 | 1.262 | 11.510 |
| 125 | 1.199 | 4.19 | 36.44 | 20.69 | 61.37 | 1.408 | 13.376 |
| 150 | 1.155 | 4.62 | 39.06 | 21.97 | 65.71 | 1.567 | 14.906 |
| 200 | 1.080 | 5.39 | 42.02 | 23.59 | 71.05 | 1.910 | 17.303 |
| 250 | 1.026 | 6.00 | 43.49 | 24.58 | 74.12 | 2.274 | 19.090 |
| 300 | 0.986 | 6.46 | 44.30 | 25.25 | 76.06 | 2.649 | 20.453 |
| 350 | 0.957 | 6.80 | 44.79 | 25.72 | 77.35 | 3.033 | 21.507 |
| 400 | 0.936 | 7.05 | 45.10 | 26.06 | 78.26 | 3.422 | 22.336 |
| 450 | 0.920 | 7.24 | 45.31 | 26.32 | 78.92 | 3.815 | 22.999 |
| 500 | 0.908 | 7.39 | 45.45 | 26.51 | 79.41 | 4.211 | 23.540 |
| 600 | 0.891 | 7.59 | 45.64 | 26.79 | 80.08 | 5.009 | 24.369 |
| 700 | 0.880 | 7.72 | 45.76 | 26.96 | 80.50 | 5.812 | 24.982 |

Under 30 K the mesh is too coarse for the few modes that count. By 800 K the strain from warming has passed 1.7% in the mean or 3% in one direction, and a theory of first order gives no value.

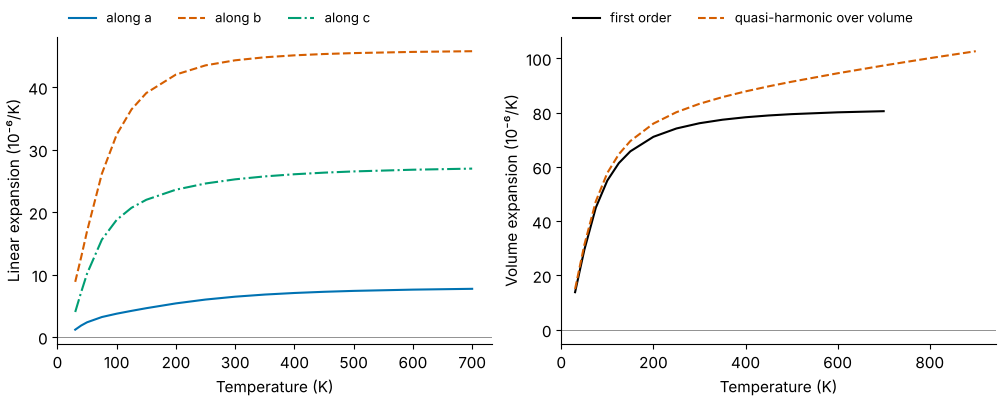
The coefficients of thermal expansion of S2, along the conventional cell's axes to first order (left) and of its volume (right). The first-order curves end before the strain from warming passes 1.7% in the mean or 3% in one direction. The quasi-harmonic curve ends where its least free energy leaves the volumes in the fit, or at 1,000 K.

#### The quasi-harmonic approximation over volume

At each of these volumes the cell's shape and the atoms were relaxed in the static potential, and the phonons were calculated again. Energies are in meV per atom, the static one being measured from the static minimum.

| Change (%) | Volume (Å³/atom) | Static energy | Static pressure (GPa) | Lowest mode (THz) | Mean (THz) | Phonons' free energy at 0 K | 300 K | 600 K | 900 K | In the fit |
| --- | --- | --- | --- | --- | --- | --- | --- | --- | --- | --- |
| −3.5 | 17.334 | 1.77 | 0.937 | 0.07 | 9.535 | 59.15 | 17.32 | −89.63 | −233.77 | yes |
| −2.0 | 17.604 | 0.56 | 0.510 | 0.08 | 9.467 | 58.73 | 16.25 | −91.64 | −236.75 | yes |
| −1.0 | 17.783 | 0.14 | 0.247 | 0.07 | 9.423 | 58.46 | 15.54 | −92.98 | −238.74 | yes |
| 0.0 | 17.963 | 0.00 | 0.000 | 0.07 | 9.380 | 58.19 | 14.82 | −94.34 | −240.75 | yes |
| 1.0 | 18.143 | 0.13 | −0.232 | 0.08 | 9.338 | 57.93 | 14.10 | −95.71 | −242.78 | yes |
| 2.0 | 18.322 | 0.51 | −0.449 | 0.06 | 9.296 | 57.67 | 13.37 | −97.10 | −244.85 | yes |
| 3.5 | 18.592 | 1.52 | −0.748 | 0.07 | 9.237 | 57.30 | 12.34 | −99.06 | −247.75 | yes |
| 5.0 | 18.861 | 3.01 | −1.014 | 0.06 | 9.181 | 56.95 | 11.32 | −101.00 | −250.63 | yes |
| 7.0 | 19.220 | 5.64 | −1.322 | 0.07 | 9.114 | 56.54 | 10.08 | −103.36 | −254.14 | yes |
| 9.5 | 19.670 | 9.79 | −1.629 | 0.05 | 9.037 | 56.06 | 8.54 | −106.29 | −258.50 | yes |

The static energy is fitted by a third-order Birch–Murnaghan curve, which gives the calculated pressures within 0.02 GPa, and the phonons' free energy by a parabola, which misses it at 300 K by at most 0.042 meV per atom. Their sum F is least at the equilibrium volume. There B = V·∂²F/∂V², α = (∂s/∂V)/B with s the entropy, and Cp = Cv + T·V·B·α².

| T (K) | Volume (Å³/atom) | B (GPa) | α volume (10⁻⁶/K) | The same to first order | Cp (J/(K mol of atoms)) |
| --- | --- | --- | --- | --- | --- |
| 0 | 18.1377 | 23.4 | 0.0 | 0.0 | 0.000 |
| 50 | 18.1487 | 23.2 | 31.2 | 29.4 | 6.005 |
| 75 | 18.1668 | 23.1 | 47.3 | 44.9 | 9.233 |
| 100 | 18.1914 | 22.9 | 57.8 | 55.0 | 11.608 |
| 125 | 18.2188 | 22.7 | 64.7 | 61.4 | 13.461 |
| 150 | 18.2497 | 22.5 | 69.5 | 65.7 | 14.981 |
| 200 | 18.3163 | 22.1 | 75.9 | 71.1 | 17.362 |
| 250 | 18.3881 | 21.6 | 80.1 | 74.1 | 19.140 |
| 300 | 18.4634 | 21.2 | 83.2 | 76.1 | 20.496 |
| 350 | 18.5416 | 20.8 | 85.7 | 77.4 | 21.546 |
| 400 | 18.6222 | 20.4 | 87.8 | 78.3 | 22.373 |
| 450 | 18.7051 | 20.0 | 89.6 | 78.9 | 23.037 |
| 500 | 18.7898 | 19.6 | 91.3 | 79.4 | 23.580 |
| 600 | 18.9655 | 18.8 | 94.5 | 80.1 | 24.422 |
| 700 | 19.1482 | 18.0 | 97.3 | 80.5 | 25.056 |
| 800 | 19.3379 | 17.3 | 100.0 | none | 25.566 |
| 900 | 19.5347 | 16.6 | 102.6 | none | 25.999 |

By 1000 K the least free energy has left the volumes in the fit, and no value is given.

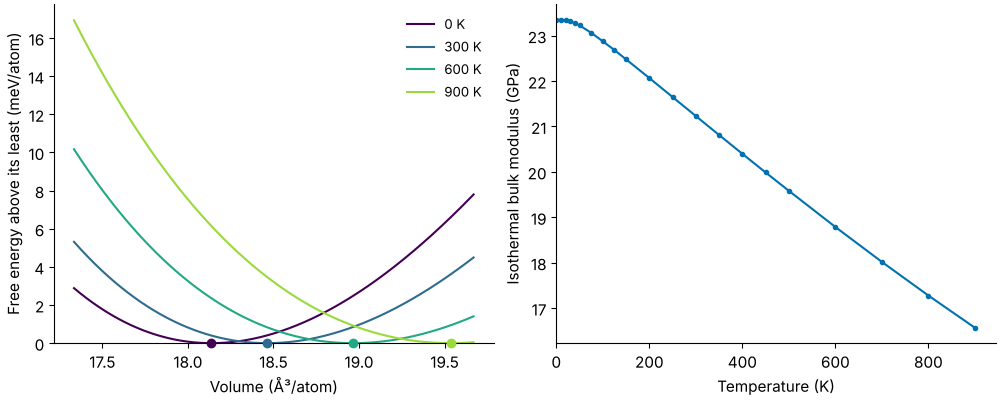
The fitted quasi-harmonic free energy of S2 against volume, each curve measured from its own lowest value, with a dot on each minimum that lies inside the range (left). The bulk modulus is the curvature at the minimum (right).

#### Error bars

The first-order calculation was repeated with a supercell of 960 atoms, a mesh of 6×6×2 and strains of ±1.0%. Its lowest mode is 0.13 THz. At 300 K the two runs give the following.

| Run | α along a (10⁻⁶/K) | along b | along c | α volume | γ = αBV/Cv | Static B (GPa) | Cp (J/(K mol of atoms)) | Entropy (J/(K mol of atoms)) |
| --- | --- | --- | --- | --- | --- | --- | --- | --- |
| Main | 6.46 | 44.30 | 25.25 | 76.06 | 0.99 | 23.90 | 20.45 | 26.88 |
| Repeated | 6.04 | 45.80 | 24.43 | 76.44 | 0.99 | 23.92 | 20.46 | 26.88 |

The fit over volume was repeated without an outer volume.

| Fit | B (GPa) | α volume (10⁻⁶/K) |
| --- | --- | --- |
| All volumes | 21.23 | 83.22 |
| Without the smallest | 21.49 | 82.77 |
| Without the largest | 21.17 | 83.87 |

| Value | Source | Arithmetic | Change |
| --- | --- | --- | --- |
| Volume expansion, first order (10⁻⁶/K) | supercell, mesh and strain | 76.44 − 76.06 | 0.38 |
| Volume expansion, first order (10⁻⁶/K) | the two theories | 83.22 − 76.06 | 7.16 |
| Volume expansion, quasi-harmonic over volume (10⁻⁶/K) | the two theories | 76.06 − 83.22 | −7.16 |
| Volume expansion, quasi-harmonic over volume (10⁻⁶/K) | the fit's range | 83.87 − 83.22 | 0.65 |
| Grüneisen parameter, αBV/Cv | supercell, mesh and strain | 0.99 − 0.99 | 0.00 |
| Grüneisen parameter, αBV/Cv | the two theories | 7.16 × 0.0130, which is BV/Cv in 10⁶ K | 0.09 |
| Cp (J/(K mol of atoms)) | supercell, mesh and strain | 20.46 − 20.45 | 0.01 |
| Cp (J/(K mol of atoms)) | the expansion's bar | 2 × 7.17/76.06 × 0.51, which is Cp − Cv | 0.10 |
| Vibrational entropy (J/(K mol of atoms)) | supercell, mesh and strain | 26.88 − 26.88 | 0.00 |
| Static bulk modulus (GPa) | supercell, mesh and strain | 23.92 − 23.90 | 0.02 |
| Bulk modulus, quasi-harmonic over volume (GPa) | the fit's range | 21.49 − 21.23 | 0.26 |

A value's bar is the root of the sum of the squares of its changes, and at least one in the last place that is printed.

### The polymorph's values

| At 300 K | Value | Error bar | The bar covers |
| --- | --- | --- | --- |
| Volume expansion, first order (10⁻⁶/K) | 76.1 | ±7.2 | supercell, mesh and strain; the two theories |
| Volume expansion, quasi-harmonic over volume (10⁻⁶/K) | 83.2 | ±7.2 | the two theories; the fit's range |
| Grüneisen parameter, αBV/Cv | 0.99 | ±0.09 | supercell, mesh and strain; the two theories |
| Cp (J/(K mol of atoms)) | 20.45 | ±0.10 | supercell, mesh and strain; the expansion's bar |
| Vibrational entropy (J/(K mol of atoms)) | 26.88 | ±0.01 | supercell, mesh and strain |
| Static bulk modulus (GPa) | 23.9 | ±0.1 | supercell, mesh and strain |
| Bulk modulus, quasi-harmonic over volume (GPa) | 21.2 | ±0.3 | the fit's range |
| Cp (J/(g K)) | 0.426 | ±0.002 | supercell, mesh and strain; the expansion's bar |
| Debye temperature of the hot limit, from the mean square frequency (K) | 752 | not calculated | nothing |

The linear expansion of S2 at 300 K, to first order and in 10⁻⁶/K, is:

| Run | Along a | Along b | Along c | Least principal value | Middle | Greatest |
| --- | --- | --- | --- | --- | --- | --- |
| Main | 6.5 | 44.3 | 25.2 | 6.5 | 25.3 | 44.3 |
| Repeated with other settings | 6.0 | 45.8 | 24.4 | 6.0 | 24.6 | 45.8 |

As a test, six supercells were drawn from the harmonic phonons' own distribution of displacements, with zero-point motion. This is the rms force that the harmonic constants miss in them, as a share of the whole, at the first of 100, 300 and 600 K where it passes 40%. The test's supercell is smaller than the phonons', and has harmonic constants of its own. A large share need not shift an element's mean frequency much.

| T (K) | All atoms of S2 | O | K | Cr | Ir |
| --- | --- | --- | --- | --- | --- |
| 300 | 24% | 26% | 42% | 20% | 20% |

No bar covers anharmonicity beyond the quasi-harmonic level or the functional's error. The potential has no spins, so magnetic order, its heat capacity and its coupling to the lattice are left out. For K in S2 42% of the rms force isn't harmonic at 300 K, so that element's motion is rough from there. No separate long-range electric term is added to the phonons, so the splitting of longitudinal from transverse optical modes is missing at Γ and rough near it. Values above room temperature assume that the phase survives. The electrons' heat capacity is left out.

## Thermal conductivity of the lattice of polymorph S2

The phonons here are calculated in the learned interatomic potential that was used for the structure search.

Phonons carry heat in two ways. Each mode travels as a particle until it is scattered, which gives κ = Σ c·v·v·τ/V from its heat capacity c, group velocity v and lifetime τ. Where branches lie closer together than their widths, heat also passes between them like a wave. That second part, the coherence, comes from the terms of the Green–Kubo formula that join two different branches at one wave vector, each weighted by a Lorentzian of their difference in frequency with the sum of their widths. It is negligible in simple crystals, but its share grows with temperature, and it can dominate in large or soft cells. Both need the modes' widths, and so the cubic part of the energy.

### Polymorph S2

The structure (60 atoms in the primitive cell) is at rest in the potential, and its harmonic constants come from a supercell of 2520 atoms.

#### How anharmonic it is

Six supercells were drawn at each temperature from the harmonic phonons' own distribution of displacements, with zero-point motion and without modes under 0.3 THz. The measure is the rms of the force that the harmonic constants miss, over the rms of the whole force. The test's supercell is smaller than the phonons', and has harmonic constants of its own. Perturbation theory is taken here to be rough where that passes 0.4.

| T (K) | All atoms | O | K | Cr | Ir |
| --- | --- | --- | --- | --- | --- |
| 100 | 0.176 | 0.181 | 0.258 | 0.171 | 0.165 |
| 300 | 0.243 | 0.263 | 0.425 | 0.199 | 0.202 |
| 600 | 0.337 | 0.362 | 0.526 | 0.260 | 0.280 |

#### Third-order force constants

Each atom of the primitive cell was moved by ±0.03 Å along each axis, together with each atom within 5.52 Å of it, in a supercell of 240 atoms. That took 86,688 supercells. From the force F on a third atom, Φ = −[F(+,+) − F(+,−) − F(−,+) + F(−,−)]/(4h²), where h is the step. The constants were kept for the 45,624 ordered sets of three atoms, the first in the primitive cell, that all lie within that range of one another. They should not depend on the order of the three, and averaging over the orders changed them by 0.27%. They should also sum to zero over any one atom, since moving the whole crystal costs nothing. The cut-off breaks that rule slightly, and restoring it changed them by 1.01%.

#### Widths

A mode decays into two others, or merges with one, at a rate given by the golden rule, and its width is that rate over 2π. The sum runs over a mesh of 96 wave vectors, of which 33 are distinct, with tetrahedra for the conservation of energy. Natural isotopes add a width that doesn't depend on temperature. Widths here are full widths in THz, and a lifetime is τ = 1/(2π × width). These are the optical modes at Γ. The rule fails for a mode that is wider than its frequency, and overstates the isotopes' width in a flat branch. No separate long-range electric term is added to the phonons, so the splitting of longitudinal from transverse optical modes is missing at Γ and rough near it.

| Mode | THz | Width at 100 K | 300 K | 600 K | From isotopes | Lifetime at 300 K (ps) |
| --- | --- | --- | --- | --- | --- | --- |
| 4 | 0.61 | 0.0037 | 0.0144 | 0.0297 | 0.0000 | 11.0 |
| 5 | 0.67 | 0.0077 | 0.0272 | 0.0554 | 0.0000 | 5.85 |
| 6 | 0.93 | 0.0050 | 0.0189 | 0.0386 | 0.0000 | 8.44 |
| 7 | 1.01 | 0.0282 | 0.0948 | 0.1922 | 0.0000 | 1.68 |
| 8 | 1.27 | 0.0156 | 0.0530 | 0.1074 | 0.0000 | 3.00 |
| 9 | 1.29 | 0.0362 | 0.1244 | 0.2527 | 0.0000 | 1.28 |
| 10 | 1.38 | 0.0106 | 0.0385 | 0.0785 | 0.0000 | 4.14 |
| 11 | 1.38 | 0.0106 | 0.0386 | 0.0789 | 0.0000 | 4.12 |
| 12 | 1.61 | 0.0227 | 0.0789 | 0.1605 | 0.0000 | 2.02 |
| 13 | 1.69 | 0.0217 | 0.0737 | 0.1493 | 0.0000 | 2.16 |
| 14 | 1.77 | 0.0167 | 0.0573 | 0.1163 | 0.0000 | 2.78 |
| 15 | 1.98 | 0.0438 | 0.1478 | 0.2995 | 0.0002 | 1.08 |
| 16 | 1.98 | 0.0385 | 0.1310 | 0.2659 | 0.0002 | 1.21 |
| 17 | 2.13 | 0.0403 | 0.1368 | 0.2774 | 0.0005 | 1.16 |
| 18 | 2.13 | 0.0603 | 0.1994 | 0.4038 | 0.0004 | 0.797 |
| 19 | 2.29 | 0.0342 | 0.1142 | 0.2312 | 0.0004 | 1.39 |
| 20 | 2.32 | 0.0460 | 0.1555 | 0.3154 | 0.0002 | 1.02 |
| 21 | 2.36 | 0.0587 | 0.1918 | 0.3872 | 0.0003 | 0.828 |
| 22 | 2.37 | 0.0666 | 0.2205 | 0.4458 | 0.0004 | 0.720 |
| 23 | 2.37 | 0.0590 | 0.1976 | 0.3999 | 0.0006 | 0.803 |
| 24 | 2.44 | 0.0556 | 0.1828 | 0.3710 | 0.0002 | 0.870 |
| 25 | 2.49 | 0.0646 | 0.2133 | 0.4311 | 0.0003 | 0.745 |
| 26 | 2.50 | 0.0281 | 0.0967 | 0.1986 | 0.0001 | 1.64 |
| 27 | 2.59 | 0.0444 | 0.1558 | 0.3166 | 0.0007 | 1.02 |
| 28 | 2.60 | 0.0278 | 0.0949 | 0.1959 | 0.0001 | 1.67 |
| 29 | 2.64 | 0.0500 | 0.1628 | 0.3285 | 0.0010 | 0.972 |
| 30 | 2.65 | 0.0709 | 0.2267 | 0.4572 | 0.0005 | 0.701 |
| 31 | 2.66 | 0.0451 | 0.1520 | 0.3078 | 0.0011 | 1.04 |
| 32 | 2.73 | 0.0453 | 0.1482 | 0.2992 | 0.0006 | 1.07 |
| 33 | 2.80 | 0.0395 | 0.1293 | 0.2610 | 0.0012 | 1.22 |
| 34 | 2.86 | 0.0576 | 0.1868 | 0.3768 | 0.0009 | 0.848 |
| 35 | 2.90 | 0.0656 | 0.2086 | 0.4209 | 0.0008 | 0.760 |
| 36 | 2.92 | 0.0432 | 0.1452 | 0.2940 | 0.0008 | 1.09 |
| 37 | 2.96 | 0.0482 | 0.1549 | 0.3123 | 0.0008 | 1.02 |
| 38 | 2.99 | 0.0718 | 0.2232 | 0.4490 | 0.0004 | 0.712 |
| 39 | 3.02 | 0.0681 | 0.2166 | 0.4371 | 0.0003 | 0.734 |
| 40 | 3.05 | 0.0682 | 0.2205 | 0.4456 | 0.0004 | 0.721 |
| 41 | 3.12 | 0.0593 | 0.1895 | 0.3820 | 0.0004 | 0.838 |
| 42 | 3.15 | 0.0709 | 0.2214 | 0.4458 | 0.0003 | 0.718 |
| 43 | 3.31 | 0.0447 | 0.1387 | 0.2788 | 0.0007 | 1.14 |
| 44 | 3.35 | 0.0679 | 0.2131 | 0.4289 | 0.0003 | 0.746 |
| 45 | 3.41 | 0.0866 | 0.2646 | 0.5308 | 0.0014 | 0.598 |
| 46 | 3.47 | 0.0779 | 0.2396 | 0.4807 | 0.0011 | 0.661 |
| 47 | 3.73 | 0.0363 | 0.1165 | 0.2351 | 0.0006 | 1.36 |
| 48 | 3.87 | 0.0601 | 0.1840 | 0.3692 | 0.0012 | 0.859 |
| 49 | 3.89 | 0.0664 | 0.2160 | 0.4367 | 0.0007 | 0.734 |
| 50 | 3.91 | 0.0840 | 0.2576 | 0.5170 | 0.0020 | 0.613 |
| 51 | 3.95 | 0.0827 | 0.2623 | 0.5290 | 0.0011 | 0.604 |
| 52 | 3.97 | 0.0869 | 0.2660 | 0.5337 | 0.0008 | 0.597 |
| 53 | 4.16 | 0.0559 | 0.1688 | 0.3385 | 0.0007 | 0.939 |
| 54 | 4.18 | 0.0813 | 0.2469 | 0.4951 | 0.0008 | 0.642 |
| 55 | 4.25 | 0.0827 | 0.2516 | 0.5050 | 0.0020 | 0.628 |
| 56 | 4.27 | 0.0648 | 0.1927 | 0.3858 | 0.0026 | 0.815 |
| 57 | 4.29 | 0.0743 | 0.2285 | 0.4590 | 0.0022 | 0.690 |
| 58 | 4.39 | 0.0807 | 0.2456 | 0.4927 | 0.0022 | 0.642 |
| 59 | 4.45 | 0.0941 | 0.2968 | 0.5989 | 0.0010 | 0.534 |
| 60 | 4.47 | 0.0786 | 0.2366 | 0.4744 | 0.0031 | 0.664 |
| 61 | 4.50 | 0.0642 | 0.1951 | 0.3916 | 0.0040 | 0.799 |
| 62 | 4.50 | 0.0732 | 0.2182 | 0.4365 | 0.0043 | 0.715 |
| 63 | 4.51 | 0.0675 | 0.1995 | 0.3989 | 0.0021 | 0.789 |
| 64 | 4.55 | 0.0659 | 0.2028 | 0.4086 | 0.0018 | 0.778 |
| 65 | 4.57 | 0.0658 | 0.2126 | 0.4303 | 0.0027 | 0.739 |
| 66 | 4.58 | 0.0557 | 0.1682 | 0.3376 | 0.0036 | 0.926 |
| 67 | 4.63 | 0.0700 | 0.2105 | 0.4228 | 0.0033 | 0.744 |
| 68 | 4.68 | 0.0530 | 0.1592 | 0.3195 | 0.0018 | 0.989 |
| 69 | 4.75 | 0.0903 | 0.2858 | 0.5782 | 0.0021 | 0.553 |
| 70 | 4.78 | 0.0736 | 0.2251 | 0.4528 | 0.0064 | 0.688 |
| 71 | 4.89 | 0.0712 | 0.2084 | 0.4166 | 0.0028 | 0.754 |
| 72 | 4.94 | 0.0936 | 0.2788 | 0.5584 | 0.0027 | 0.565 |
| 73 | 5.00 | 0.0944 | 0.2953 | 0.5968 | 0.0015 | 0.536 |
| 74 | 5.02 | 0.0849 | 0.2553 | 0.5125 | 0.0013 | 0.620 |
| 75 | 5.02 | 0.0954 | 0.3799 | 0.7950 | 0.0026 | 0.416 |
| 76 | 5.04 | 0.0361 | 0.1210 | 0.2480 | 0.0020 | 1.29 |
| 77 | 5.06 | 0.0770 | 0.2350 | 0.4727 | 0.0042 | 0.665 |
| 78 | 5.08 | 0.0697 | 0.2109 | 0.4238 | 0.0031 | 0.744 |
| 79 | 5.10 | 0.0884 | 0.3055 | 0.6278 | 0.0020 | 0.517 |
| 80 | 5.14 | 0.0990 | 0.3415 | 0.7016 | 0.0014 | 0.464 |
| 81 | 5.18 | 0.0911 | 0.2755 | 0.5545 | 0.0023 | 0.573 |
| 82 | 5.21 | 0.1332 | 0.3922 | 0.7867 | 0.0032 | 0.403 |
| 83 | 5.25 | 0.0845 | 0.2722 | 0.5535 | 0.0028 | 0.579 |
| 84 | 5.34 | 0.1097 | 0.3647 | 0.7450 | 0.0021 | 0.434 |
| 85 | 5.40 | 0.0713 | 0.2197 | 0.4428 | 0.0008 | 0.722 |
| 86 | 5.44 | 0.0913 | 0.2690 | 0.5396 | 0.0010 | 0.589 |
| 87 | 5.48 | 0.0718 | 0.2113 | 0.4238 | 0.0035 | 0.741 |
| 88 | 5.55 | 0.0943 | 0.3131 | 0.6384 | 0.0038 | 0.502 |
| 89 | 5.57 | 0.0890 | 0.2961 | 0.6038 | 0.0006 | 0.536 |
| 90 | 5.70 | 0.0590 | 0.2037 | 0.4181 | 0.0038 | 0.767 |
| 91 | 5.73 | 0.1144 | 0.3698 | 0.7517 | 0.0148 | 0.414 |
| 92 | 5.76 | 0.1242 | 0.3958 | 0.8029 | 0.0039 | 0.398 |
| 93 | 5.80 | 0.0715 | 0.2282 | 0.4633 | 0.0072 | 0.676 |
| 94 | 5.82 | 0.0900 | 0.2749 | 0.5547 | 0.0032 | 0.572 |
| 95 | 5.90 | 0.0949 | 0.2932 | 0.5922 | 0.0004 | 0.542 |
| 96 | 6.13 | 0.1084 | 0.3318 | 0.6701 | 0.0005 | 0.479 |
| 97 | 6.29 | 0.1356 | 0.3801 | 0.7574 | 0.0038 | 0.415 |
| 98 | 6.43 | 0.1800 | 0.5302 | 1.0649 | 0.0023 | 0.299 |
| 99 | 6.88 | 0.0221 | 0.0611 | 0.1224 | 0.0000 | 2.60 |
| 100 | 6.95 | 0.0196 | 0.0603 | 0.1272 | 0.0000 | 2.64 |
| 101 | 7.10 | 0.0528 | 0.1462 | 0.2909 | 0.0016 | 1.08 |
| 102 | 7.38 | 0.0923 | 0.2421 | 0.4781 | 0.0023 | 0.651 |
| 103 | 7.82 | 0.0860 | 0.2471 | 0.4991 | 0.0007 | 0.642 |
| 104 | 7.85 | 0.0686 | 0.1865 | 0.3746 | 0.0005 | 0.851 |
| 105 | 8.21 | 0.0688 | 0.1815 | 0.3600 | 0.0026 | 0.864 |
| 106 | 8.36 | 0.0716 | 0.1964 | 0.3918 | 0.0001 | 0.810 |
| 107 | 8.56 | 0.0439 | 0.1221 | 0.2453 | 0.0000 | 1.30 |
| 108 | 8.65 | 0.0584 | 0.1581 | 0.3171 | 0.0000 | 1.01 |
| 109 | 8.88 | 0.0744 | 0.1998 | 0.3989 | 0.0012 | 0.792 |
| 110 | 9.14 | 0.1197 | 0.3073 | 0.6081 | 0.0022 | 0.514 |
| 111 | 9.77 | 0.0540 | 0.1352 | 0.2664 | 0.0023 | 1.16 |
| 112 | 9.91 | 0.0996 | 0.2439 | 0.4797 | 0.0029 | 0.645 |
| 113 | 10.60 | 0.1744 | 0.3847 | 0.7412 | 0.0001 | 0.414 |
| 114 | 10.61 | 0.2105 | 0.4599 | 0.8847 | 0.0005 | 0.346 |
| 115 | 10.90 | 0.0714 | 0.1606 | 0.3104 | 0.0012 | 0.983 |
| 116 | 10.94 | 0.0766 | 0.1694 | 0.3264 | 0.0015 | 0.931 |
| 117 | 10.97 | 0.0766 | 0.1689 | 0.3254 | 0.0000 | 0.942 |
| 118 | 10.98 | 0.2982 | 0.6315 | 1.2086 | 0.0000 | 0.252 |
| 119 | 10.99 | 0.2343 | 0.4982 | 0.9539 | 0.0039 | 0.317 |
| 120 | 11.02 | 0.1126 | 0.2420 | 0.4643 | 0.0000 | 0.658 |
| 121 | 11.63 | 0.0445 | 0.0923 | 0.1760 | 0.0000 | 1.72 |
| 122 | 11.65 | 0.0353 | 0.0745 | 0.1424 | 0.0002 | 2.13 |
| 123 | 12.00 | 0.0101 | 0.0251 | 0.0492 | 0.0228 | 3.32 |
| 124 | 12.01 | 0.0109 | 0.0263 | 0.0512 | 0.0185 | 3.55 |
| 125 | 12.04 | 0.0077 | 0.0200 | 0.0393 | 0.0064 | 6.04 |
| 126 | 12.05 | 0.0074 | 0.0187 | 0.0366 | 0.0172 | 4.43 |
| 127 | 12.07 | 0.0090 | 0.0229 | 0.0450 | 0.0069 | 5.35 |
| 128 | 12.10 | 0.0124 | 0.0309 | 0.0605 | 0.0073 | 4.17 |
| 129 | 12.11 | 0.2424 | 0.4893 | 0.9284 | 0.0172 | 0.314 |
| 130 | 12.12 | 0.0116 | 0.0296 | 0.0581 | 0.0031 | 4.87 |
| 131 | 12.29 | 0.0169 | 0.0433 | 0.0849 | 0.0000 | 3.67 |
| 132 | 12.31 | 0.0182 | 0.0447 | 0.0872 | 0.0000 | 3.56 |
| 133 | 12.94 | 0.0854 | 0.2418 | 0.4895 | 0.0000 | 0.658 |
| 134 | 13.03 | 0.0951 | 0.2457 | 0.4921 | 0.0021 | 0.642 |
| 135 | 13.60 | 0.0425 | 0.1892 | 0.4143 | 0.0024 | 0.831 |
| 136 | 13.63 | 0.0429 | 0.1706 | 0.3680 | 0.0027 | 0.919 |
| 137 | 13.90 | 0.0227 | 0.0708 | 0.1460 | 0.0099 | 1.97 |
| 138 | 13.91 | 0.0207 | 0.0669 | 0.1394 | 0.0104 | 2.06 |
| 139 | 14.07 | 0.0556 | 0.1414 | 0.2829 | 0.0214 | 0.977 |
| 140 | 14.35 | 0.0334 | 0.0863 | 0.1712 | 0.0248 | 1.43 |
| 141 | 14.42 | 0.0258 | 0.0756 | 0.1550 | 0.0266 | 1.56 |
| 142 | 14.42 | 0.0170 | 0.0617 | 0.1311 | 0.0115 | 2.17 |
| 143 | 15.83 | 0.0905 | 0.2878 | 0.5883 | 0.0032 | 0.547 |
| 144 | 16.09 | 0.1158 | 0.3089 | 0.6156 | 0.0022 | 0.512 |
| 145 | 16.17 | 0.0834 | 0.2460 | 0.4964 | 0.0000 | 0.647 |
| 146 | 16.22 | 0.0952 | 0.2961 | 0.6026 | 0.0000 | 0.537 |
| 147 | 17.19 | 0.0941 | 0.2906 | 0.5933 | 0.0003 | 0.547 |
| 148 | 17.30 | 0.0724 | 0.2405 | 0.4946 | 0.0000 | 0.662 |
| 149 | 17.61 | 0.0907 | 0.1979 | 0.3773 | 0.0325 | 0.691 |
| 150 | 17.67 | 0.0868 | 0.1898 | 0.3623 | 0.0270 | 0.734 |
| 151 | 17.74 | 0.0963 | 0.2303 | 0.4470 | 0.0290 | 0.614 |
| 152 | 17.86 | 0.1182 | 0.2724 | 0.5248 | 0.0094 | 0.565 |
| 153 | 18.39 | 0.1254 | 0.2738 | 0.5207 | 0.0274 | 0.528 |
| 154 | 18.55 | 0.1641 | 0.3433 | 0.6471 | 0.0374 | 0.418 |
| 155 | 18.68 | 0.1125 | 0.2382 | 0.4512 | 0.0594 | 0.535 |
| 156 | 18.82 | 0.1364 | 0.2948 | 0.5599 | 0.0534 | 0.457 |
| 157 | 20.15 | 0.0537 | 0.1060 | 0.1976 | 0.0000 | 1.50 |
| 158 | 20.33 | 0.0584 | 0.1255 | 0.2374 | 0.0000 | 1.27 |
| 159 | 20.77 | 0.0420 | 0.0855 | 0.1597 | 0.0538 | 1.14 |
| 160 | 20.87 | 0.0390 | 0.0780 | 0.1453 | 0.0071 | 1.87 |
| 161 | 20.96 | 0.0632 | 0.1238 | 0.2293 | 0.0242 | 1.08 |
| 162 | 21.54 | 0.0678 | 0.1266 | 0.2319 | 0.0035 | 1.22 |
| 163 | 22.01 | 0.1074 | 0.1935 | 0.3517 | 0.0036 | 0.807 |
| 164 | 22.59 | 0.2600 | 0.4392 | 0.7846 | 0.0000 | 0.362 |
| 165 | 25.53 | 0.0039 | 0.0145 | 0.0306 | 0.0549 | 2.29 |
| 166 | 25.62 | 0.0042 | 0.0159 | 0.0334 | 0.0691 | 1.87 |
| 167 | 25.72 | 0.0066 | 0.0241 | 0.0502 | 0.0000 | 6.61 |
| 168 | 25.75 | 0.0065 | 0.0236 | 0.0491 | 0.0102 | 4.72 |
| 169 | 26.50 | 0.0079 | 0.0236 | 0.0476 | 0.0238 | 3.36 |
| 170 | 26.50 | 0.0081 | 0.0250 | 0.0505 | 0.0245 | 3.22 |
| 171 | 26.87 | 0.0095 | 0.0253 | 0.0495 | 0.0469 | 2.21 |
| 172 | 26.92 | 0.0086 | 0.0235 | 0.0463 | 0.0430 | 2.39 |
| 173 | 27.05 | 0.0067 | 0.0170 | 0.0330 | 0.1227 | 1.14 |
| 174 | 27.06 | 0.0059 | 0.0149 | 0.0288 | 0.0405 | 2.87 |
| 175 | 27.31 | 0.0068 | 0.0168 | 0.0323 | 0.0126 | 5.41 |
| 176 | 27.31 | 0.0079 | 0.0189 | 0.0362 | 0.0106 | 5.41 |
| 177 | 27.60 | 0.0078 | 0.0163 | 0.0303 | 0.0162 | 4.89 |
| 178 | 27.63 | 0.0083 | 0.0185 | 0.0348 | 0.0198 | 4.16 |
| 179 | 27.75 | 0.0248 | 0.0449 | 0.0807 | 0.0153 | 2.65 |
| 180 | 27.82 | 0.0221 | 0.0405 | 0.0730 | 0.0171 | 2.77 |

Over the whole mesh at 300 K, with the branches numbered by frequency and the means weighted by heat capacity:

| Branch | Mean THz | Heat capacity (kJ/(m³ K)) | Mean speed (km/s) | Mean width (THz) | Particle conductivity (mW/(m K)) |
| --- | --- | --- | --- | --- | --- |
| 1 | 0.62 | 12.7 | 1.005 | 0.0373 | 46.5 |
| 2 | 0.72 | 12.7 | 0.832 | 0.0340 | 37.5 |
| 3 | 0.85 | 12.7 | 0.801 | 0.0574 | 26.6 |
| 4 | 0.97 | 12.8 | 0.735 | 0.0631 | 12.1 |
| 5 | 1.10 | 12.8 | 0.709 | 0.0673 | 30.4 |
| 6 | 1.19 | 12.8 | 0.593 | 0.0692 | 6.7 |
| 7 | 1.25 | 12.8 | 0.703 | 0.0839 | 5.7 |
| 8 | 1.34 | 12.8 | 0.639 | 0.0830 | 5.4 |
| 9 | 1.42 | 12.8 | 0.636 | 0.0923 | 5.0 |
| 10 | 1.49 | 12.7 | 0.909 | 0.0868 | 11.6 |
| 11 | 1.59 | 12.7 | 1.403 | 0.0930 | 29.6 |
| 12 | 1.67 | 12.7 | 1.453 | 0.0882 | 36.0 |
| 13 | 1.77 | 12.7 | 1.176 | 0.1014 | 30.7 |
| 14 | 1.84 | 12.7 | 0.758 | 0.1106 | 9.7 |
| 15 | 1.94 | 12.7 | 0.521 | 0.1234 | 2.9 |
| 16 | 2.01 | 12.7 | 0.758 | 0.1222 | 8.1 |
| 17 | 2.07 | 12.7 | 0.599 | 0.1351 | 5.0 |
| 18 | 2.13 | 12.7 | 0.860 | 0.1213 | 10.3 |
| 19 | 2.20 | 12.7 | 0.456 | 0.1399 | 1.5 |
| 20 | 2.26 | 12.7 | 0.352 | 0.1489 | 1.1 |
| 21 | 2.30 | 12.7 | 0.413 | 0.1526 | 1.4 |
| 22 | 2.34 | 12.7 | 0.394 | 0.1523 | 1.8 |
| 23 | 2.39 | 12.7 | 0.515 | 0.1511 | 2.4 |
| 24 | 2.43 | 12.6 | 0.521 | 0.1531 | 3.0 |
| 25 | 2.47 | 12.6 | 0.390 | 0.1676 | 1.1 |
| 26 | 2.52 | 12.6 | 0.278 | 0.1528 | 0.4 |
| 27 | 2.57 | 12.6 | 0.297 | 0.1533 | 0.5 |
| 28 | 2.62 | 12.6 | 0.294 | 0.1504 | 0.6 |
| 29 | 2.66 | 12.6 | 0.244 | 0.1701 | 0.4 |
| 30 | 2.70 | 12.6 | 0.257 | 0.1707 | 0.3 |
| 31 | 2.74 | 12.6 | 0.281 | 0.1667 | 0.5 |
| 32 | 2.80 | 12.6 | 0.290 | 0.1595 | 0.5 |
| 33 | 2.84 | 12.6 | 0.362 | 0.1625 | 1.0 |
| 34 | 2.89 | 12.6 | 0.412 | 0.1800 | 1.0 |
| 35 | 2.95 | 12.6 | 0.296 | 0.1894 | 0.8 |
| 36 | 3.02 | 12.6 | 0.500 | 0.1953 | 1.4 |
| 37 | 3.09 | 12.6 | 0.467 | 0.1842 | 1.0 |
| 38 | 3.15 | 12.5 | 0.367 | 0.1816 | 0.7 |
| 39 | 3.25 | 12.5 | 0.478 | 0.1906 | 1.1 |
| 40 | 3.31 | 12.5 | 0.730 | 0.1827 | 3.3 |
| 41 | 3.36 | 12.5 | 0.716 | 0.1775 | 3.5 |
| 42 | 3.41 | 12.5 | 0.668 | 0.1701 | 3.7 |
| 43 | 3.47 | 12.5 | 0.500 | 0.1741 | 2.5 |
| 44 | 3.51 | 12.5 | 0.526 | 0.1821 | 2.3 |
| 45 | 3.56 | 12.5 | 0.635 | 0.1782 | 2.9 |
| 46 | 3.61 | 12.5 | 0.634 | 0.1885 | 4.1 |
| 47 | 3.68 | 12.4 | 0.623 | 0.1621 | 3.1 |
| 48 | 3.71 | 12.4 | 0.584 | 0.1749 | 2.6 |
| 49 | 3.81 | 12.4 | 0.351 | 0.2038 | 0.6 |
| 50 | 3.86 | 12.4 | 0.374 | 0.2171 | 0.6 |
| 51 | 3.92 | 12.4 | 0.311 | 0.2099 | 0.5 |
| 52 | 3.98 | 12.4 | 0.351 | 0.1996 | 0.5 |
| 53 | 4.04 | 12.4 | 0.324 | 0.2012 | 0.5 |
| 54 | 4.09 | 12.4 | 0.234 | 0.2160 | 0.2 |
| 55 | 4.15 | 12.3 | 0.254 | 0.2383 | 0.3 |
| 56 | 4.20 | 12.3 | 0.255 | 0.2279 | 0.3 |
| 57 | 4.24 | 12.3 | 0.198 | 0.2380 | 0.1 |
| 58 | 4.29 | 12.3 | 0.285 | 0.2288 | 0.7 |
| 59 | 4.33 | 12.3 | 0.225 | 0.2285 | 0.2 |
| 60 | 4.36 | 12.3 | 0.255 | 0.2256 | 0.3 |
| 61 | 4.41 | 12.3 | 0.265 | 0.2200 | 0.3 |
| 62 | 4.45 | 12.3 | 0.344 | 0.2049 | 0.6 |
| 63 | 4.49 | 12.3 | 0.330 | 0.1962 | 0.7 |
| 64 | 4.52 | 12.3 | 0.304 | 0.2001 | 0.5 |
| 65 | 4.56 | 12.3 | 0.366 | 0.2061 | 0.6 |
| 66 | 4.59 | 12.2 | 0.399 | 0.2030 | 1.1 |
| 67 | 4.64 | 12.2 | 0.429 | 0.2059 | 1.2 |
| 68 | 4.69 | 12.2 | 0.493 | 0.2044 | 1.7 |
| 69 | 4.73 | 12.2 | 0.414 | 0.2073 | 1.1 |
| 70 | 4.77 | 12.2 | 0.590 | 0.2083 | 2.6 |
| 71 | 4.81 | 12.2 | 0.502 | 0.2203 | 1.4 |
| 72 | 4.85 | 12.2 | 0.365 | 0.2268 | 0.6 |
| 73 | 4.89 | 12.2 | 0.386 | 0.2174 | 0.9 |
| 74 | 4.92 | 12.2 | 0.367 | 0.2176 | 0.9 |
| 75 | 4.95 | 12.2 | 0.327 | 0.2389 | 0.9 |
| 76 | 4.98 | 12.2 | 0.242 | 0.2780 | 0.3 |
| 77 | 5.01 | 12.1 | 0.282 | 0.2817 | 0.3 |
| 78 | 5.04 | 12.1 | 0.293 | 0.3097 | 0.3 |
| 79 | 5.07 | 12.1 | 0.173 | 0.2923 | 0.1 |
| 80 | 5.11 | 12.1 | 0.208 | 0.3195 | 0.1 |
| 81 | 5.14 | 12.1 | 0.216 | 0.2896 | 0.2 |
| 82 | 5.18 | 12.1 | 0.295 | 0.3141 | 0.3 |
| 83 | 5.23 | 12.1 | 0.255 | 0.3093 | 0.2 |
| 84 | 5.28 | 12.1 | 0.261 | 0.3075 | 0.3 |
| 85 | 5.34 | 12.1 | 0.289 | 0.2933 | 0.3 |
| 86 | 5.39 | 12.0 | 0.376 | 0.2678 | 0.5 |
| 87 | 5.45 | 12.0 | 0.321 | 0.2647 | 0.3 |
| 88 | 5.54 | 12.0 | 0.195 | 0.3078 | 0.2 |
| 89 | 5.59 | 12.0 | 0.245 | 0.3322 | 0.2 |
| 90 | 5.65 | 12.0 | 0.159 | 0.3624 | 0.2 |
| 91 | 5.69 | 12.0 | 0.077 | 0.2623 | 0.0 |
| 92 | 5.73 | 11.9 | 0.065 | 0.3331 | 0.0 |
| 93 | 5.76 | 11.9 | 0.100 | 0.2688 | 0.0 |
| 94 | 5.80 | 11.9 | 0.230 | 0.3299 | 0.1 |
| 95 | 5.87 | 11.9 | 0.362 | 0.3633 | 0.3 |
| 96 | 6.06 | 11.9 | 0.136 | 0.4064 | 0.0 |
| 97 | 6.43 | 11.7 | 1.152 | 0.3324 | 3.7 |
| 98 | 6.55 | 11.7 | 1.132 | 0.3905 | 4.0 |
| 99 | 7.14 | 11.5 | 1.482 | 0.1591 | 20.9 |
| 100 | 7.18 | 11.5 | 1.312 | 0.1760 | 15.6 |
| 101 | 7.42 | 11.4 | 0.926 | 0.1836 | 11.7 |
| 102 | 7.51 | 11.4 | 0.943 | 0.2028 | 12.5 |
| 103 | 7.66 | 11.3 | 1.097 | 0.2240 | 4.8 |
| 104 | 7.71 | 11.3 | 0.242 | 0.2236 | 0.3 |
| 105 | 8.13 | 11.1 | 0.711 | 0.1862 | 3.1 |
| 106 | 8.21 | 11.1 | 0.647 | 0.1609 | 2.5 |
| 107 | 8.33 | 11.1 | 0.876 | 0.1249 | 5.1 |
| 108 | 8.35 | 11.1 | 0.773 | 0.1329 | 4.6 |
| 109 | 9.17 | 10.7 | 1.124 | 0.2124 | 4.9 |
| 110 | 9.34 | 10.7 | 0.998 | 0.2742 | 3.0 |
| 111 | 9.76 | 10.5 | 0.608 | 0.1870 | 1.4 |
| 112 | 9.88 | 10.4 | 0.616 | 0.2297 | 1.3 |
| 113 | 10.65 | 10.1 | 0.119 | 0.6132 | 0.0 |
| 114 | 10.66 | 10.1 | 0.119 | 0.6058 | 0.0 |
| 115 | 10.82 | 10.0 | 0.199 | 0.4443 | 0.1 |
| 116 | 10.84 | 10.0 | 0.219 | 0.4356 | 0.1 |
| 117 | 10.87 | 10.0 | 0.184 | 0.4044 | 0.0 |
| 118 | 10.90 | 10.0 | 0.154 | 0.2919 | 0.1 |
| 119 | 11.04 | 9.9 | 0.176 | 0.2129 | 0.1 |
| 120 | 11.08 | 9.9 | 0.166 | 0.2008 | 0.1 |
| 121 | 11.71 | 9.6 | 0.173 | 0.0445 | 0.5 |
| 122 | 11.72 | 9.6 | 0.166 | 0.0575 | 0.3 |
| 123 | 11.98 | 9.5 | 0.090 | 0.0471 | 0.2 |
| 124 | 11.99 | 9.5 | 0.092 | 0.0654 | 0.1 |
| 125 | 12.02 | 9.5 | 0.100 | 0.0432 | 0.2 |
| 126 | 12.03 | 9.5 | 0.072 | 0.0678 | 0.1 |
| 127 | 12.08 | 9.5 | 0.143 | 0.0340 | 0.4 |
| 128 | 12.10 | 9.5 | 0.096 | 0.2080 | 0.0 |
| 129 | 12.14 | 9.4 | 0.094 | 0.0714 | 0.1 |
| 130 | 12.15 | 9.4 | 0.092 | 0.0747 | 0.1 |
| 131 | 12.25 | 9.4 | 0.107 | 0.0451 | 0.2 |
| 132 | 12.26 | 9.4 | 0.112 | 0.0440 | 0.2 |
| 133 | 13.26 | 8.9 | 1.391 | 0.1915 | 7.9 |
| 134 | 13.30 | 8.9 | 1.238 | 0.1846 | 7.0 |
| 135 | 13.74 | 8.7 | 1.406 | 0.1718 | 8.8 |
| 136 | 13.77 | 8.7 | 1.670 | 0.1598 | 12.9 |
| 137 | 14.01 | 8.6 | 0.495 | 0.1054 | 1.5 |
| 138 | 14.02 | 8.6 | 0.423 | 0.0979 | 1.4 |
| 139 | 14.10 | 8.5 | 0.441 | 0.1392 | 1.0 |
| 140 | 14.27 | 8.4 | 0.705 | 0.0952 | 4.2 |
| 141 | 14.40 | 8.4 | 1.111 | 0.1195 | 7.8 |
| 142 | 14.45 | 8.4 | 1.091 | 0.1128 | 7.3 |
| 143 | 15.33 | 7.9 | 2.367 | 0.2402 | 14.9 |
| 144 | 15.48 | 7.9 | 2.590 | 0.2454 | 17.6 |
| 145 | 16.48 | 7.4 | 0.963 | 0.2669 | 1.8 |
| 146 | 16.54 | 7.4 | 0.943 | 0.3127 | 1.5 |
| 147 | 17.03 | 7.1 | 0.703 | 0.2598 | 1.1 |
| 148 | 17.12 | 7.1 | 0.774 | 0.2473 | 1.3 |
| 149 | 17.59 | 6.9 | 0.213 | 0.2172 | 0.1 |
| 150 | 17.63 | 6.9 | 0.257 | 0.2417 | 0.1 |
| 151 | 17.77 | 6.8 | 0.279 | 0.2319 | 0.2 |
| 152 | 17.81 | 6.8 | 0.316 | 0.2309 | 0.2 |
| 153 | 18.46 | 6.5 | 0.341 | 0.3625 | 0.1 |
| 154 | 18.58 | 6.4 | 0.317 | 0.4282 | 0.1 |
| 155 | 18.69 | 6.4 | 0.257 | 0.3047 | 0.1 |
| 156 | 18.79 | 6.3 | 0.263 | 0.3325 | 0.1 |
| 157 | 20.46 | 5.6 | 0.888 | 0.1140 | 3.0 |
| 158 | 20.62 | 5.5 | 0.844 | 0.1295 | 4.5 |
| 159 | 20.79 | 5.5 | 0.438 | 0.1492 | 0.6 |
| 160 | 20.89 | 5.4 | 0.650 | 0.1236 | 1.5 |
| 161 | 21.03 | 5.4 | 0.920 | 0.1382 | 2.5 |
| 162 | 21.18 | 5.3 | 1.077 | 0.1299 | 3.0 |
| 163 | 21.75 | 5.1 | 1.437 | 0.2039 | 4.1 |
| 164 | 21.88 | 5.0 | 1.558 | 0.2277 | 3.7 |
| 165 | 25.58 | 3.7 | 0.274 | 0.0568 | 0.3 |
| 166 | 25.66 | 3.7 | 0.196 | 0.0728 | 0.1 |
| 167 | 25.73 | 3.7 | 0.064 | 0.1453 | 0.0 |
| 168 | 25.77 | 3.6 | 0.050 | 0.1767 | 0.0 |
| 169 | 26.48 | 3.4 | 0.656 | 0.0434 | 2.1 |
| 170 | 26.49 | 3.4 | 0.707 | 0.0453 | 2.4 |
| 171 | 26.94 | 3.3 | 0.366 | 0.0652 | 0.6 |
| 172 | 26.96 | 3.3 | 0.358 | 0.0677 | 0.5 |
| 173 | 27.13 | 3.2 | 0.441 | 0.0657 | 1.0 |
| 174 | 27.16 | 3.2 | 0.479 | 0.0584 | 1.1 |
| 175 | 27.42 | 3.1 | 0.417 | 0.0646 | 1.1 |
| 176 | 27.45 | 3.1 | 0.392 | 0.0816 | 0.9 |
| 177 | 27.60 | 3.1 | 0.427 | 0.0744 | 1.2 |
| 178 | 27.63 | 3.1 | 0.367 | 0.0841 | 0.6 |
| 179 | 27.91 | 3.0 | 0.475 | 0.0676 | 0.9 |
| 180 | 27.93 | 3.0 | 0.450 | 0.0720 | 0.7 |

The heat capacity comes to 1.84 MJ/(m³ K), and the last column to 0.632 W/(m K). The mean mode moves at 0.52 km/s and has a width of 0.20 THz, against a mean spacing between branches of 28.08/180 = 0.16 THz. Weighted by the particle conductivity, the median speed is 1.95 km/s, the median lifetime 1.9 ps and the median mean free path 3.6 nm.

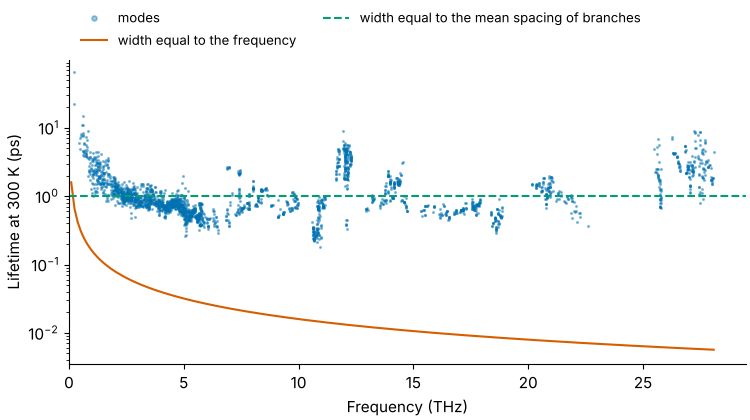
The lifetimes at 300 K of 2,500 modes of S2, picked at random from the mesh's distinct wave vectors. Modes below the dashed line overlap their neighbours, as do some above it where branches crowd. Below the solid line a mode would hardly oscillate, and none of those drawn lies there.

#### The conductivity

Conductivities are in W/(m K). x, y and z are the Cartesian axes in which the conventional cell's unit vectors are a = (0.752, 0.659, 0.003), b = (0.659, −0.752, 0.000), c = (−0.057, −0.050, −0.997).

| T (K) | xx | yy | zz | yz | xz | xy | Mean as particles | Mean between branches | Mean in total | Width ÷ frequency, capped at 100%, mean by heat capacity |
| --- | --- | --- | --- | --- | --- | --- | --- | --- | --- | --- |
| 50 | 3.498 | 3.088 | 3.201 | −0.144 | −0.165 | 1.553 | 3.128 | 0.135 | 3.263 | 0.8% |
| 100 | 2.165 | 1.845 | 1.154 | −0.049 | −0.056 | 1.210 | 1.412 | 0.309 | 1.721 | 1.6% |
| 150 | 1.887 | 1.586 | 0.779 | −0.034 | −0.039 | 1.140 | 1.026 | 0.391 | 1.417 | 2.4% |
| 200 | 1.731 | 1.447 | 0.629 | −0.028 | −0.032 | 1.075 | 0.839 | 0.430 | 1.269 | 3.0% |
| 300 | 1.505 | 1.257 | 0.501 | −0.021 | −0.024 | 0.937 | 0.632 | 0.455 | 1.088 | 4.2% |
| 400 | 1.339 | 1.123 | 0.447 | −0.017 | −0.020 | 0.820 | 0.511 | 0.459 | 0.969 | 5.3% |
| 500 | 1.213 | 1.021 | 0.418 | −0.015 | −0.017 | 0.727 | 0.429 | 0.455 | 0.884 | 6.4% |
| 600 | 1.114 | 0.942 | 0.402 | −0.012 | −0.014 | 0.654 | 0.369 | 0.451 | 0.819 | 7.6% |
| 750 | 1.003 | 0.852 | 0.390 | −0.010 | −0.011 | 0.572 | 0.304 | 0.444 | 0.748 | 9.3% |
| 900 | 0.921 | 0.786 | 0.385 | −0.008 | −0.009 | 0.511 | 0.259 | 0.438 | 0.697 | 11.1% |

At 300 K the principal values are 0.435, 0.501 and 2.33, and the terms between branches give 42% of the mean. From 300 to 600 K the mean goes as T to the power −0.41, where particles with a classical heat capacity would give −1. The value at 50 K hangs on few modes, and is the least sure.

With the heat capacity C, the mean conductivity gives the diffusivity κ/C, which sets how fast a change of temperature spreads, and the effusivity √(κC), which sets how much heat a surface takes up.

| T (K) | κ (W/(m K)) | C (MJ/(m³ K)) | Diffusivity (mm²/s) | Effusivity (W √s/(m² K)) |
| --- | --- | --- | --- | --- |
| 100 | 1.72 | 1.06 | 1.63 | 1350 |
| 300 | 1.09 | 1.84 | 0.590 | 1420 |
| 600 | 0.819 | 2.15 | 0.382 | 1330 |

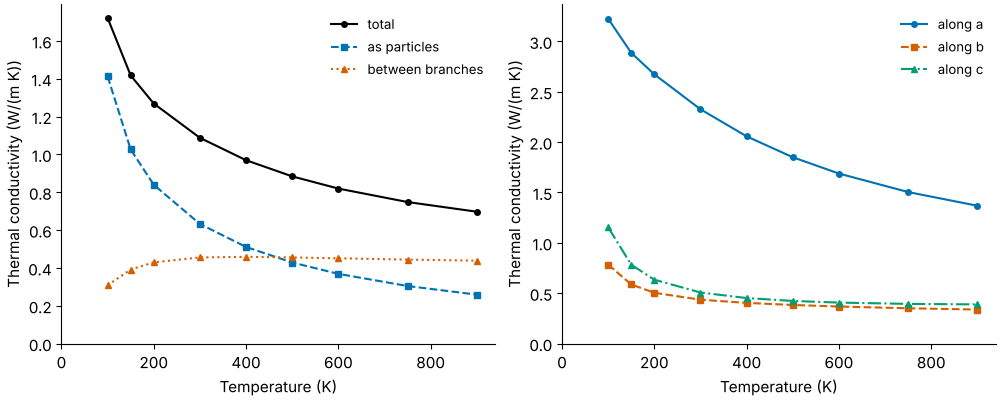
The lattice's thermal conductivity of S2, from the first run (on a mesh, with Lorentzian lines), as the mean over directions with its two parts (left), and in total along the conventional cell's axes (right).

#### Which phonons carry it

| Frequency (THz) | Particle conductivity at 300 K (mW/(m K)) |
| --- | --- |
| 0.00 to 1.40 | 172.7 |
| 1.40 to 2.81 | 162.3 |
| 2.81 to 4.21 | 38.6 |
| 4.21 to 5.62 | 19.9 |
| 5.62 to 7.02 | 9.9 |
| 7.02 to 8.42 | 79.8 |
| 8.42 to 9.83 | 9.9 |
| 9.83 to 11.23 | 1.2 |
| 11.23 to 12.64 | 2.4 |
| 12.64 to 14.04 | 39.1 |
| 14.04 to 15.44 | 38.0 |
| 15.44 to 16.85 | 18.5 |
| 16.85 to 18.25 | 2.9 |
| 18.25 to 19.66 | 0.4 |
| 19.66 to 21.06 | 10.6 |
| 21.06 to 22.47 | 12.6 |
| 22.47 to 23.87 | 0.0 |
| 23.87 to 25.27 | 0.0 |
| 25.27 to 26.68 | 5.0 |
| 26.68 to 28.08 | 8.5 |

| Mean free path up to (nm) | Share of the particle conductivity |
| --- | --- |
| 0.24 | 1.0% |
| 0.48 | 3.4% |
| 0.96 | 11.0% |
| 1.9 | 25.2% |
| 3.9 | 51.8% |
| 7.7 | 71.8% |
| 15 | 88.3% |
| 31 | 93.4% |
| 62 | 97.7% |

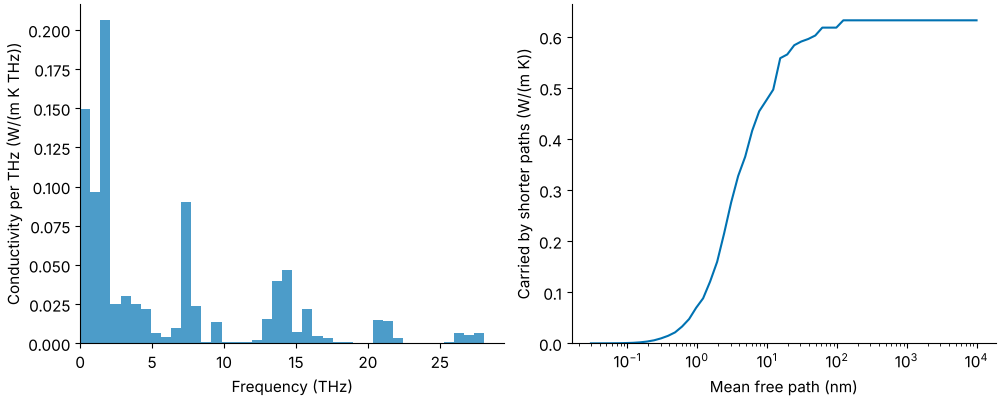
Which phonons of S2 carry the particle part of the conductivity at 300 K, by frequency (left) and accumulated over mean free path (right). Half of it comes from under 2.1 THz, and half from paths shorter than 3.6 nm.

Walls a distance L apart add a rate of about v/L to each mode. This is the mean conductivity with them, taking the terms between branches as unchanged, beside that of an isotopically pure crystal.

| T (K) | Large crystal | L = 10 nm | L = 30 nm | L = 100 nm | L = 1,000 nm | No isotopes |
| --- | --- | --- | --- | --- | --- | --- |
| 100 | 1.72 | 0.825 | 1.11 | 1.39 | 1.66 | 1.73 |
| 300 | 1.09 | 0.878 | 0.978 | 1.04 | 1.08 | 1.11 |
| 600 | 0.819 | 0.743 | 0.784 | 0.806 | 0.818 | 0.840 |

#### Convergence

At 300 K, as means over directions in W/(m K):

| Run | Wave vectors | Range of the constants (Å) | As particles | Between branches | Total |
| --- | --- | --- | --- | --- | --- |
| Main | 96 | 5.52 | 0.632 | 0.455 | 1.088 |
| Coarser mesh | 36 | 5.52 | 0.530 | 0.424 | 0.954 |
| Coarser mesh and shorter range | 36 | 4.53 | 0.547 | 0.425 | 0.972 |

The runs' differences give an error bar on the mean at 300 K. Where the finer mesh gives more, what a mesh misses is taken to go as its spacing.

| Source | Arithmetic | Change (W/(m K)) |
| --- | --- | --- |
| Mesh, carried on to an endless one | (1.088 − 0.954)/(∛(96/36) − 1) | 0.347 |
| Range of the constants | 0.972 − 0.954 | 0.018 |

The root of the sum of their squares is 0.347 W/(m K).

A finite mesh misses the longest sound waves, and relaxation times treat collisions that keep the crystal momentum as if they resisted the flow. Both tend to make the value too low, and leaving out four-phonon scattering and defects makes it too high.

### The polymorph's values

At 300 K the mean is 1.1 ± 0.3 W/(m K). That bar is the mean's alone, and covers the mesh and the range of the third-order constants, but those constants weren't tested against DFT for S2. It doesn't cover the harmonic supercell's size, four-phonon scattering, the shift of frequencies with temperature or defects, which may matter more.

At 300 K S2 conducts 2.33, 0.435 and 0.507 W/(m K) along its conventional axes a, b and c. Half of its particle part comes from mean free paths under 3.6 nm, and grains of 30 nm would bring the mean down to 0.978 W/(m K).

In S2 a coarser mesh changes the value at 300 K by −12%, so it isn't converged to better than that. This is the lattice's part alone. If it is a metal, as in the DFT that relaxed it, the electrons carry heat too and scatter the phonons, and both are left out. The potential has no spins, so magnetic order, its heat capacity and its coupling to the lattice are left out. For K in S2 42% of the rms force isn't harmonic at 300 K, so that element's motion is rough from there. No separate long-range electric term is added to the phonons, so the splitting of longitudinal from transverse optical modes is missing at Γ and rough near it. The values are for a perfect crystal, and assume that the phase survives at each temperature.



## Powder patterns and thermal motion of polymorph S2

DFT here is VASP in r²SCAN+rVV10.

The phonons here are calculated in the learned interatomic potential that was used for the structure search.

A powder pattern is how a laboratory would recognise the phase. The lines' places follow from the cell by Bragg's law, λ = 2d sin θ, and their strengths from the structure factor F = Σ f·exp(−2π² g·U·g)·exp(2πi g·r), summed over the atoms. Here g is the reciprocal vector of length 1/d, r an atom's place, U its tensor of mean square displacements, and f its scattering strength. For X-rays f starts at the atomic number and falls with sin θ/λ, and for neutrons it's a fixed length, which doesn't grow with the atomic number. Both come from standard tables for neutral, natural atoms. The wavelength is set to λ = 1.5406 Å (copper Kα₁) throughout.

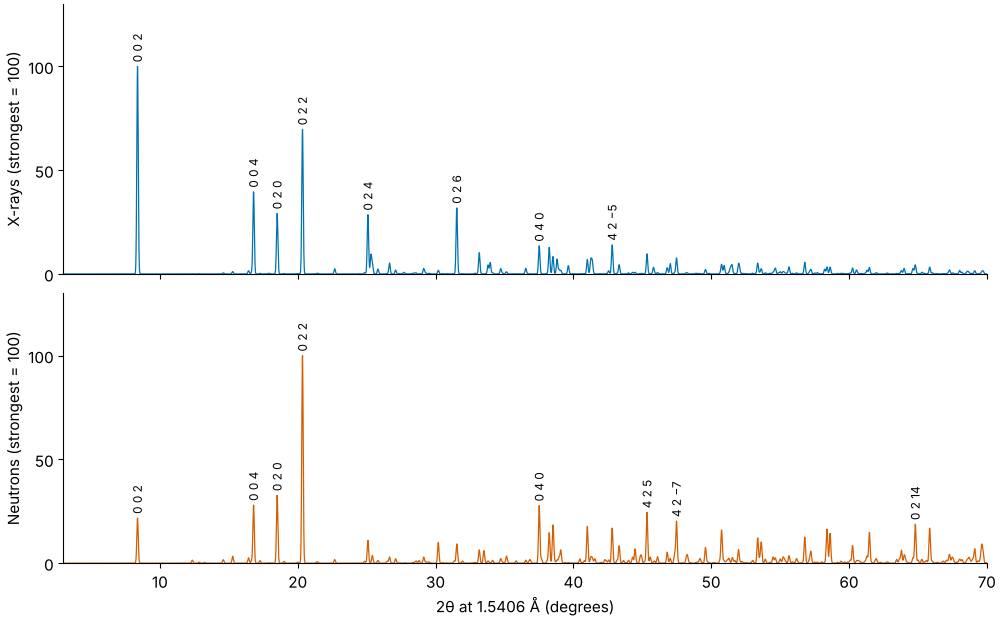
The calculated powder pattern of S2, for X-rays (top) and neutrons (bottom). Lines are given a full width of 0.12°, and some strong peaks are labelled, in the conventional cell of S2, by the reflection that adds the most at their top.

### Polymorph S2

DFT's static cell, in Cm, has a = 10.777, b = 9.445 and c = 20.962 Å, with α = 90.0°, β = 94.2° and γ = 90.0°. The thermal strain comes from the learned potential's phonons in twelve strained cells. To first order it is the elastic compliance times Σ E·γ/V, where E is a mode's energy with its zero-point part, γ its Grüneisen tensor and V the volume. At 300 K that gives 0.30%, 1.43% and 0.91% along a, b and c. The cell then has a = 10.810, b = 9.580 and c = 21.153 Å, with α = 90.0°, β = 94.2° and γ = 90.0°, which is 2.7% larger in volume. The fractional coordinates are left as DFT's.

#### Thermal motion

An atom of mass m has U = Σ E·e·e*/(m·ω²), averaged over the mesh's wave vectors and summed over the branches, where E is a mode's energy with its zero-point part and e the atom's part of its eigenvector. These come from the learned potential's harmonic phonons, on a mesh of 10×10×4. A finite mesh misses a little of the longest waves' motion. At 300 K the distinct sites have the following, in Å², with B = 8π²U for the mean.

| Element and Wyckoff letter | x | y | z | Least U | Middle | Greatest | Mean U | B |
| --- | --- | --- | --- | --- | --- | --- | --- | --- |
| O b | 0.0274 | 0.7711 | 0.5612 | 0.0088 | 0.0110 | 0.0302 | 0.0167 | 1.32 |
| O b | 0.7828 | 0.7430 | 0.5746 | 0.0101 | 0.0106 | 0.0341 | 0.0182 | 1.44 |
| O b | 0.9169 | 0.3581 | 0.7112 | 0.0163 | 0.0215 | 0.0350 | 0.0242 | 1.91 |
| O a | 0.9577 | 0.5000 | 0.8217 | 0.0121 | 0.0238 | 0.0238 | 0.0199 | 1.57 |
| O b | 0.8775 | 0.7639 | 0.9271 | 0.0103 | 0.0109 | 0.0370 | 0.0194 | 1.53 |
| O b | 0.1298 | 0.2279 | 0.9405 | 0.0090 | 0.0111 | 0.0304 | 0.0168 | 1.33 |
| O a | 0.4247 | 0.5000 | 0.7419 | 0.0175 | 0.0297 | 0.0305 | 0.0259 | 2.04 |
| O b | 0.2372 | 0.6420 | 0.7905 | 0.0165 | 0.0212 | 0.0351 | 0.0242 | 1.91 |
| O a | 0.1973 | 0.5000 | 0.6800 | 0.0126 | 0.0231 | 0.0233 | 0.0197 | 1.55 |
| O a | 0.7298 | 0.4999 | 0.7602 | 0.0178 | 0.0303 | 0.0308 | 0.0263 | 2.08 |
| O b | 0.8988 | 0.7704 | 0.0740 | 0.0095 | 0.0112 | 0.0268 | 0.0158 | 1.25 |
| O b | 0.1470 | 0.2314 | 0.0600 | 0.0094 | 0.0109 | 0.0377 | 0.0193 | 1.53 |
| O b | 0.7965 | 0.3579 | 0.2123 | 0.0165 | 0.0211 | 0.0375 | 0.0250 | 1.98 |
| O a | 0.8410 | 0.4999 | 0.3228 | 0.0122 | 0.0239 | 0.0243 | 0.0201 | 1.59 |
| O b | 0.0115 | 0.7714 | 0.4414 | 0.0088 | 0.0110 | 0.0298 | 0.0165 | 1.30 |
| O b | 0.7562 | 0.7581 | 0.4279 | 0.0100 | 0.0107 | 0.0339 | 0.0182 | 1.44 |
| O a | 0.3057 | 0.4996 | 0.2420 | 0.0186 | 0.0310 | 0.0317 | 0.0271 | 2.14 |
| O b | 0.1201 | 0.6417 | 0.2918 | 0.0165 | 0.0215 | 0.0363 | 0.0247 | 1.95 |
| O a | 0.0773 | 0.4998 | 0.1813 | 0.0121 | 0.0244 | 0.0249 | 0.0205 | 1.62 |
| O a | 0.6116 | 0.4997 | 0.2626 | 0.0174 | 0.0304 | 0.0337 | 0.0272 | 2.15 |
| K b | 0.0014 | 0.2159 | 0.8233 | 0.0148 | 0.0226 | 0.0267 | 0.0214 | 1.69 |
| K b | 0.1555 | 0.2171 | 0.6778 | 0.0147 | 0.0223 | 0.0272 | 0.0214 | 1.69 |
| K a | 0.1838 | 0.5001 | 0.8992 | 0.0159 | 0.0210 | 0.0407 | 0.0258 | 2.04 |
| K a | 0.3896 | 0.5000 | 0.6083 | 0.0197 | 0.0226 | 0.0286 | 0.0237 | 1.87 |
| K a | 0.9659 | 0.4999 | 0.6009 | 0.0172 | 0.0211 | 0.0385 | 0.0256 | 2.02 |
| K a | 0.7698 | 0.5000 | 0.8955 | 0.0197 | 0.0235 | 0.0279 | 0.0237 | 1.87 |
| K b | 0.8837 | 0.2163 | 0.3241 | 0.0154 | 0.0227 | 0.0280 | 0.0220 | 1.74 |
| K b | 0.0450 | 0.2146 | 0.1780 | 0.0132 | 0.0228 | 0.0394 | 0.0251 | 1.98 |
| K a | 0.0721 | 0.4999 | 0.4020 | 0.0169 | 0.0211 | 0.0393 | 0.0257 | 2.03 |
| K a | 0.2580 | 0.4999 | 0.1049 | 0.0191 | 0.0239 | 0.0333 | 0.0254 | 2.01 |
| K a | 0.8480 | 0.4998 | 0.1043 | 0.0169 | 0.0192 | 0.0462 | 0.0274 | 2.17 |
| K a | 0.6496 | 0.5002 | 0.3952 | 0.0204 | 0.0224 | 0.0283 | 0.0237 | 1.87 |
| Cr a | 0.2735 | 0.5000 | 0.7510 | 0.0118 | 0.0176 | 0.0216 | 0.0170 | 1.34 |
| Cr a | 0.8809 | 0.4999 | 0.7508 | 0.0113 | 0.0181 | 0.0219 | 0.0171 | 1.35 |
| Cr a | 0.1551 | 0.4997 | 0.2520 | 0.0114 | 0.0181 | 0.0220 | 0.0172 | 1.36 |
| Cr a | 0.7624 | 0.4998 | 0.2525 | 0.0114 | 0.0182 | 0.0249 | 0.0181 | 1.43 |
| Ir b | 0.1587 | 0.2412 | 0.5023 | 0.0069 | 0.0096 | 0.0182 | 0.0116 | 0.91 |
| Ir b | 0.7769 | 0.2493 | 0.0005 | 0.0070 | 0.0095 | 0.0177 | 0.0114 | 0.90 |
| Ir b | 0.9995 | 0.2303 | 0.0003 | 0.0072 | 0.0098 | 0.0192 | 0.0121 | 0.95 |
| Ir b | 0.8802 | 0.2409 | 0.5003 | 0.0069 | 0.0096 | 0.0181 | 0.0115 | 0.91 |

| T (K) | Mean U of O | Mean U of K | Mean U of Cr | Mean U of Ir |
| --- | --- | --- | --- | --- |
| 0 | 0.0044 | 0.0041 | 0.0023 | 0.0011 |
| 100 | 0.0084 | 0.0088 | 0.0063 | 0.0040 |
| 200 | 0.0144 | 0.0162 | 0.0117 | 0.0078 |
| 300 | 0.0208 | 0.0238 | 0.0174 | 0.0116 |
| 400 | 0.0273 | 0.0315 | 0.0230 | 0.0155 |
| 600 | 0.0404 | 0.0471 | 0.0344 | 0.0232 |
| 900 | 0.0603 | 0.0705 | 0.0514 | 0.0348 |

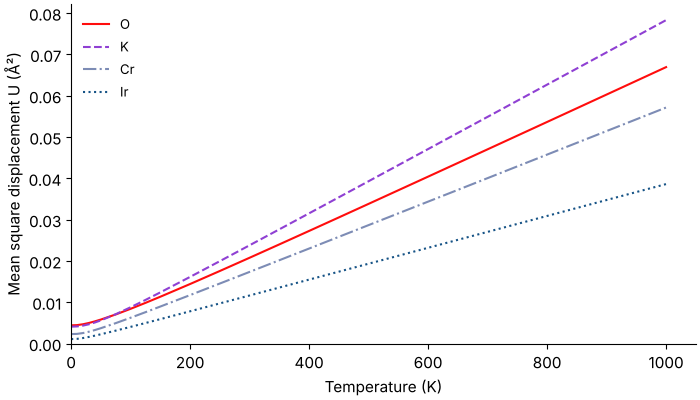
The harmonic mean square displacement along one direction in S2, averaged over directions and over each element's atoms. What remains at 0 K is zero-point motion.

#### The strongest X-ray line, worked through

For 0 0 2, d = 10.5477 Å, so 2θ = 8.38° and sin θ/λ = 0.0474 per Å. Each element's sum is over its atoms in the calculated cell of 60, and holds their phases and thermal factors.

| Element | f (electrons) | Sum, real part | Imaginary part |
| --- | --- | --- | --- |
| O | 7.82 | −2.808 | −0.140 |
| K | 18.28 | −2.713 | −0.015 |
| Cr | 23.40 | −3.990 | −0.079 |
| Ir | 75.95 | 7.986 | 0.086 |

Adding f times each sum gives |F| = 441.6 electrons. The line's strength is |F|² times the number of equivalent reflections, 2, times the Lorentz and polarisation factor (1 + cos²2θ)/(sin²θ·cos θ) = 372.0. Neutrons have the same form without the factor 1 + cos²2θ.

#### Lines

From 2θ = 3.1° to 70°, 151 distinct reflections reach 1% of the strongest for X-rays or for neutrons. These are the 150 strongest. Reflections that overlap are listed apart.

| h k l | d (Å) | 2θ (°) | Equivalents | X-ray F (electrons) | X-ray strength (strongest = 100) | Neutron F (fm) | Neutron strength (strongest = 100) |
| --- | --- | --- | --- | --- | --- | --- | --- |
| 0 0 2 | 10.5477 | 8.38 | 2 | 441.6 | 100.0 | 43.9 | 21.8 |
| 1 1 0 | 7.1609 | 12.35 | 4 | 16.0 | 0.1 | 11.8 | 1.4 |
| 1 1 −2 | 6.0642 | 14.60 | 4 | 40.9 | 0.6 | 14.9 | 1.7 |
| 1 1 2 | 5.7941 | 15.28 | 4 | 61.4 | 1.1 | 22.0 | 3.3 |
| 2 0 0 | 5.3904 | 16.43 | 2 | 109.5 | 1.6 | 29.4 | 2.6 |
| 2 0 −1 | 5.3175 | 16.66 | 2 | 75.1 | 0.7 | 19.8 | 1.1 |
| 0 0 4 | 5.2738 | 16.80 | 2 | 562.5 | 39.6 | 99.2 | 28.0 |
| 2 0 1 | 5.1326 | 17.26 | 2 | 49.4 | 0.3 | 21.1 | 1.2 |
| 0 2 0 | 4.7901 | 18.51 | 2 | 533.4 | 29.2 | 118.0 | 32.8 |
| 0 2 2 | 4.3614 | 20.35 | 4 | 642.5 | 69.6 | 159.9 | 100.0 |
| 2 0 −4 | 3.9168 | 22.68 | 2 | 192.3 | 2.5 | 33.0 | 1.7 |
| 0 2 4 | 3.5458 | 25.09 | 4 | 511.4 | 28.5 | 64.9 | 11.0 |
| 0 0 6 | 3.5159 | 25.31 | 2 | 408.4 | 8.9 | 1.1 | 0.0 |
| 2 2 1 | 3.5018 | 25.42 | 4 | 210.5 | 4.7 | 38.2 | 3.7 |
| 2 0 −5 | 3.4480 | 25.82 | 2 | 205.4 | 2.2 | 31.3 | 1.2 |
| 2 2 2 | 3.3410 | 26.66 | 4 | 234.1 | 5.3 | 36.2 | 3.0 |
| 3 1 1 | 3.2875 | 27.10 | 4 | 142.8 | 1.9 | 30.7 | 2.1 |
| 1 1 6 | 3.0966 | 28.81 | 4 | 29.6 | 0.1 | 24.9 | 1.2 |
| 1 3 0 | 3.0618 | 29.14 | 4 | 180.9 | 2.6 | 38.5 | 2.9 |
| 1 3 −2 | 2.9571 | 30.20 | 4 | 131.7 | 1.3 | 72.8 | 9.7 |
| 2 0 6 | 2.8503 | 31.36 | 2 | 42.2 | 0.1 | 36.0 | 1.1 |
| 0 2 6 | 2.8343 | 31.54 | 4 | 689.0 | 31.8 | 70.9 | 8.5 |
| 1 3 −3 | 2.8291 | 31.60 | 4 | 23.7 | 0.0 | 29.1 | 1.4 |
| 2 2 −5 | 2.7984 | 31.96 | 4 | 38.4 | 0.1 | 25.0 | 1.0 |
| 4 0 −1 | 2.6986 | 33.17 | 2 | 583.3 | 10.2 | 91.1 | 6.4 |
| 1 3 −4 | 2.6724 | 33.51 | 4 | 22.4 | 0.0 | 62.9 | 6.0 |
| 4 0 1 | 2.6490 | 33.81 | 2 | 386.2 | 4.3 | 38.4 | 1.1 |
| 0 0 8 | 2.6369 | 33.97 | 2 | 437.8 | 5.5 | 17.9 | 0.2 |
| 1 3 4 | 2.6241 | 34.14 | 4 | 104.6 | 0.6 | 30.5 | 1.4 |
| 4 0 −3 | 2.5811 | 34.73 | 2 | 307.2 | 2.6 | 55.7 | 2.2 |
| 2 0 7 | 2.5516 | 35.14 | 2 | 198.4 | 1.0 | 68.1 | 3.2 |
| 1 3 −5 | 2.5031 | 35.85 | 4 | 47.0 | 0.1 | 28.7 | 1.1 |
| 4 0 3 | 2.4569 | 36.54 | 2 | 332.2 | 2.7 | 45.6 | 1.3 |
| 1 1 8 | 2.4361 | 36.87 | 4 | 11.6 | 0.0 | 33.1 | 1.4 |
| 0 4 0 | 2.3951 | 37.52 | 2 | 769.8 | 13.6 | 212.8 | 27.8 |
| 3 3 −1 | 2.3849 | 37.69 | 4 | 41.3 | 0.1 | 38.9 | 1.8 |
| 3 3 1 | 2.3589 | 38.12 | 4 | 48.5 | 0.1 | 30.9 | 1.1 |
| 4 0 −5 | 2.3513 | 38.25 | 2 | 530.8 | 6.2 | 148.4 | 13.0 |
| 4 2 −1 | 2.3511 | 38.25 | 4 | 386.7 | 6.6 | 30.6 | 1.1 |
| 0 4 2 | 2.3356 | 38.51 | 4 | 427.0 | 7.9 | 109.3 | 14.0 |
| 1 3 −6 | 2.3334 | 38.55 | 4 | 125.6 | 0.7 | 68.6 | 5.5 |
| 4 2 1 | 2.3181 | 38.82 | 4 | 409.5 | 7.1 | 36.3 | 1.5 |
| 0 2 8 | 2.3100 | 38.96 | 4 | 219.3 | 2.0 | 48.3 | 2.7 |
| 2 0 8 | 2.3026 | 39.09 | 2 | 281.6 | 1.7 | 103.0 | 6.0 |
| 4 2 −3 | 2.2721 | 39.63 | 4 | 313.0 | 4.0 | 16.4 | 0.3 |
| 3 3 3 | 2.2273 | 40.47 | 4 | 58.2 | 0.1 | 43.6 | 2.0 |
| 2 0 −9 | 2.2099 | 40.80 | 2 | 67.2 | 0.1 | 47.3 | 1.2 |
| 4 0 5 | 2.1990 | 41.01 | 2 | 606.7 | 6.9 | 183.4 | 17.6 |
| 4 2 3 | 2.1860 | 41.27 | 4 | 419.7 | 6.5 | 50.9 | 2.7 |
| 0 4 4 | 2.1807 | 41.37 | 4 | 405.3 | 6.1 | 48.4 | 2.4 |
| 3 1 7 | 2.1715 | 41.55 | 4 | 23.6 | 0.0 | 36.5 | 1.4 |
| 3 3 4 | 2.1356 | 42.28 | 4 | 48.7 | 0.1 | 40.6 | 1.6 |
| 3 3 −5 | 2.1226 | 42.56 | 4 | 211.5 | 1.5 | 39.4 | 1.5 |
| 4 2 −5 | 2.1107 | 42.81 | 4 | 541.2 | 10.0 | 118.8 | 13.7 |
| 0 0 10 | 2.1095 | 42.83 | 2 | 499.8 | 4.3 | 79.6 | 3.1 |
| 2 0 9 | 2.0938 | 43.17 | 2 | 112.0 | 0.2 | 53.8 | 1.4 |
| 4 0 −7 | 2.0869 | 43.32 | 2 | 516.8 | 4.4 | 132.8 | 8.4 |
| 2 4 3 | 2.0722 | 43.64 | 4 | 34.2 | 0.0 | 35.3 | 1.2 |
| 5 1 −3 | 2.0563 | 44.00 | 4 | 128.8 | 0.5 | 38.5 | 1.4 |
| 2 4 −4 | 2.0433 | 44.29 | 4 | 161.8 | 0.8 | 56.5 | 2.9 |
| 3 3 5 | 2.0352 | 44.48 | 4 | 158.1 | 0.8 | 87.1 | 6.9 |
| 1 3 −8 | 2.0191 | 44.85 | 4 | 8.0 | 0.0 | 55.6 | 2.8 |
| 2 0 −10 | 2.0155 | 44.94 | 2 | 130.5 | 0.3 | 80.4 | 2.9 |
| 2 4 4 | 2.0004 | 45.30 | 4 | 33.3 | 0.0 | 45.7 | 1.8 |
| 4 2 5 | 1.9984 | 45.35 | 4 | 566.8 | 9.6 | 159.6 | 22.3 |
| 1 1 10 | 1.9972 | 45.37 | 4 | 8.1 | 0.0 | 36.0 | 1.1 |
| 3 1 −9 | 1.9887 | 45.58 | 4 | 57.4 | 0.1 | 58.3 | 3.0 |
| 0 4 6 | 1.9794 | 45.80 | 4 | 316.2 | 2.9 | 3.2 | 0.0 |
| 5 1 3 | 1.9766 | 45.87 | 4 | 137.3 | 0.6 | 34.9 | 1.0 |
| 2 4 −5 | 1.9670 | 46.11 | 4 | 155.9 | 0.7 | 60.4 | 3.1 |
| 4 0 7 | 1.9392 | 46.81 | 2 | 450.5 | 2.8 | 108.4 | 4.9 |
| 0 2 10 | 1.9306 | 47.03 | 4 | 423.7 | 5.0 | 49.7 | 2.0 |
| 2 2 9 | 1.9185 | 47.35 | 4 | 96.5 | 0.3 | 42.8 | 1.5 |
| 3 3 −7 | 1.9174 | 47.37 | 4 | 78.5 | 0.2 | 42.3 | 1.5 |
| 4 2 −7 | 1.9131 | 47.49 | 4 | 531.0 | 7.6 | 157.1 | 20.0 |
| 1 5 0 | 1.8865 | 48.20 | 4 | 151.3 | 0.6 | 56.5 | 2.5 |
| 2 4 −6 | 1.8836 | 48.28 | 4 | 99.5 | 0.3 | 62.2 | 3.0 |
| 2 0 −11 | 1.8504 | 49.20 | 2 | 86.8 | 0.1 | 71.0 | 1.9 |
| 4 0 −9 | 1.8370 | 49.58 | 2 | 418.6 | 2.1 | 141.4 | 7.5 |
| 6 0 −1 | 1.8016 | 50.63 | 2 | 162.7 | 0.3 | 54.0 | 1.1 |
| 4 2 7 | 1.7974 | 50.75 | 4 | 430.4 | 4.3 | 141.6 | 14.5 |
| 2 4 −7 | 1.7967 | 50.77 | 4 | 71.8 | 0.1 | 43.1 | 1.3 |
| 4 4 −1 | 1.7912 | 50.94 | 4 | 406.8 | 3.8 | 26.6 | 0.5 |
| 1 5 −4 | 1.7836 | 51.17 | 4 | 80.0 | 0.1 | 43.9 | 1.4 |
| 2 2 10 | 1.7798 | 51.29 | 4 | 91.2 | 0.2 | 52.3 | 1.9 |
| 4 4 1 | 1.7765 | 51.39 | 4 | 351.7 | 2.8 | 1.1 | 0.0 |
| 0 4 8 | 1.7729 | 51.51 | 4 | 419.7 | 4.0 | 31.2 | 0.7 |
| 5 3 1 | 1.7714 | 51.55 | 4 | 25.0 | 0.0 | 51.6 | 1.9 |
| 2 0 11 | 1.7662 | 51.72 | 2 | 111.1 | 0.1 | 59.5 | 1.2 |
| 0 0 12 | 1.7579 | 51.98 | 2 | 568.8 | 3.6 | 122.4 | 5.2 |
| 5 3 −3 | 1.7577 | 51.98 | 4 | 137.9 | 0.4 | 39.6 | 1.1 |
| 4 4 −3 | 1.7556 | 52.05 | 4 | 348.5 | 2.7 | 34.7 | 0.8 |
| 2 2 −11 | 1.7261 | 53.01 | 4 | 124.8 | 0.3 | 41.6 | 1.2 |
| 4 2 −9 | 1.7151 | 53.37 | 4 | 397.8 | 3.3 | 123.8 | 10.2 |
| 4 4 3 | 1.7149 | 53.38 | 4 | 300.4 | 1.9 | 53.5 | 1.9 |
| 6 0 3 | 1.7109 | 53.52 | 2 | 219.9 | 0.5 | 71.3 | 1.7 |
| 4 0 9 | 1.7074 | 53.63 | 2 | 485.3 | 2.4 | 170.3 | 9.6 |
| 6 0 −5 | 1.6989 | 53.93 | 2 | 230.2 | 0.5 | 75.4 | 1.9 |
| 5 3 −5 | 1.6827 | 54.49 | 4 | 51.3 | 0.1 | 53.5 | 1.8 |
| 6 2 0 | 1.6823 | 54.50 | 4 | 174.6 | 0.6 | 41.6 | 1.1 |
| 4 4 −5 | 1.6778 | 54.66 | 4 | 362.9 | 2.6 | 60.4 | 2.3 |
| 6 2 1 | 1.6679 | 55.01 | 4 | 234.3 | 1.1 | 53.6 | 1.8 |
| 6 2 −3 | 1.6623 | 55.21 | 4 | 214.1 | 0.9 | 62.0 | 2.4 |
| 2 4 8 | 1.6599 | 55.30 | 4 | 184.9 | 0.7 | 51.5 | 1.7 |
| 0 2 12 | 1.6503 | 55.65 | 4 | 403.2 | 3.1 | 67.0 | 2.8 |
| 6 2 −4 | 1.6357 | 56.19 | 4 | 149.4 | 0.4 | 45.0 | 1.2 |
| 4 0 −11 | 1.6200 | 56.78 | 2 | 509.2 | 2.3 | 123.9 | 4.6 |
| 4 4 5 | 1.6197 | 56.79 | 4 | 428.7 | 3.3 | 113.3 | 7.7 |
| 6 2 3 | 1.6111 | 57.12 | 4 | 171.0 | 0.5 | 46.2 | 1.3 |
| 4 2 9 | 1.6083 | 57.24 | 4 | 336.9 | 2.0 | 94.6 | 5.3 |
| 0 4 10 | 1.5830 | 58.24 | 4 | 367.5 | 2.3 | 15.5 | 0.1 |
| 5 3 −7 | 1.5799 | 58.36 | 4 | 106.6 | 0.2 | 75.2 | 3.3 |
| 0 6 2 | 1.5787 | 58.41 | 4 | 432.9 | 3.2 | 156.8 | 14.2 |
| 4 4 −7 | 1.5733 | 58.63 | 4 | 433.7 | 3.2 | 156.7 | 14.1 |
| 1 3 −12 | 1.5385 | 60.09 | 4 | 140.2 | 0.3 | 48.6 | 1.3 |
| 4 2 −11 | 1.5346 | 60.26 | 4 | 426.4 | 2.9 | 123.6 | 8.4 |
| 0 6 4 | 1.5282 | 60.54 | 4 | 332.9 | 1.7 | 39.8 | 0.9 |
| 4 0 11 | 1.5108 | 61.31 | 2 | 410.8 | 1.3 | 58.5 | 0.9 |
| 2 6 2 | 1.5105 | 61.32 | 4 | 149.9 | 0.3 | 46.5 | 1.2 |
| 4 4 7 | 1.5071 | 61.48 | 4 | 410.1 | 2.5 | 154.2 | 12.7 |
| 0 0 14 | 1.5068 | 61.49 | 2 | 268.6 | 0.5 | 85.8 | 2.0 |
| 6 0 7 | 1.4956 | 62.00 | 2 | 250.4 | 0.5 | 71.4 | 1.3 |
| 3 3 11 | 1.4605 | 63.66 | 4 | 139.3 | 0.3 | 60.0 | 1.8 |
| 4 4 −9 | 1.4576 | 63.81 | 4 | 346.9 | 1.7 | 110.8 | 6.2 |
| 0 6 6 | 1.4538 | 63.99 | 4 | 424.7 | 2.5 | 59.1 | 1.8 |
| 3 5 7 | 1.4531 | 64.02 | 4 | 109.9 | 0.2 | 66.9 | 2.3 |
| 2 2 13 | 1.4515 | 64.10 | 4 | 97.1 | 0.1 | 51.1 | 1.3 |
| 4 2 11 | 1.4408 | 64.64 | 4 | 426.3 | 2.5 | 71.0 | 2.5 |
| 0 2 14 | 1.4374 | 64.81 | 4 | 497.5 | 3.3 | 188.4 | 17.6 |
| 7 1 4 | 1.4335 | 65.01 | 4 | 68.9 | 0.1 | 53.2 | 1.4 |
| 6 4 1 | 1.4282 | 65.28 | 4 | 177.2 | 0.4 | 56.4 | 1.6 |
| 2 4 11 | 1.4214 | 65.63 | 4 | 70.4 | 0.1 | 49.4 | 1.2 |
| 0 4 12 | 1.4172 | 65.85 | 4 | 494.5 | 3.2 | 176.2 | 15.0 |
| 5 5 −3 | 1.4170 | 65.86 | 4 | 89.3 | 0.1 | 61.3 | 1.8 |
| 3 5 −9 | 1.3943 | 67.07 | 4 | 85.8 | 0.1 | 52.5 | 1.3 |
| 4 4 9 | 1.3902 | 67.29 | 4 | 364.4 | 1.6 | 84.0 | 3.3 |
| 7 3 0 | 1.3872 | 67.46 | 4 | 116.2 | 0.2 | 63.1 | 1.9 |
| 6 4 −5 | 1.3856 | 67.55 | 4 | 186.8 | 0.4 | 63.3 | 1.9 |
| 4 2 −13 | 1.3771 | 68.02 | 4 | 332.8 | 1.3 | 5.9 | 0.0 |
| 5 5 −5 | 1.3769 | 68.04 | 4 | 132.2 | 0.2 | 55.1 | 1.4 |
| 4 6 1 | 1.3674 | 68.57 | 4 | 295.1 | 1.0 | 52.0 | 1.2 |
| 2 2 14 | 1.3651 | 68.70 | 4 | 159.8 | 0.3 | 66.3 | 2.0 |
| 7 1 6 | 1.3600 | 69.00 | 4 | 86.1 | 0.1 | 50.6 | 1.2 |
| 6 4 −6 | 1.3587 | 69.07 | 4 | 130.2 | 0.2 | 47.5 | 1.0 |
| 4 6 −3 | 1.3578 | 69.12 | 4 | 277.3 | 0.9 | 61.1 | 1.7 |
| 1 7 0 | 1.3577 | 69.13 | 4 | 214.6 | 0.5 | 101.2 | 4.6 |
| 2 4 12 | 1.3510 | 69.53 | 4 | 93.0 | 0.1 | 61.6 | 1.7 |
| 8 0 −2 | 1.3493 | 69.62 | 2 | 308.5 | 0.5 | 150.4 | 5.1 |
| 5 3 −11 | 1.3491 | 69.64 | 4 | 152.5 | 0.3 | 68.1 | 2.1 |
| 8 0 0 | 1.3476 | 69.73 | 2 | 412.2 | 1.0 | 145.8 | 4.8 |

### Limits

As a test, six supercells were drawn from the harmonic phonons' own distribution of displacements, with zero-point motion. This is the rms force that the harmonic constants miss in them, as a share of the whole, at the first of 100, 300 and 600 K where it passes 40%. The test's supercell is smaller than the phonons', and has harmonic constants of its own. A large share need not shift an element's mean frequency much.

| T (K) | All atoms of S2 | O | K | Cr | Ir |
| --- | --- | --- | --- | --- | --- |
| 300 | 24% | 26% | 42% | 20% | 20% |

Texture, absorption, anomalous scattering and diffuse scattering are left out. The neutron pattern is the nuclei's alone, with no magnetic lines. Neutrons are strongly absorbed by natural Ir, and that absorption is left out. For K in S2 42% of the rms force isn't harmonic at 300 K, so that element's motion is rough from there. No separate long-range electric term is added to the phonons, so the splitting of longitudinal from transverse optical modes is missing at Γ and rough near it.

## Local structure and the atoms' vibrations of polymorph S2

The phonons here are calculated in the learned interatomic potential that was used for the structure search.

Total scattering and X-ray absorption fine structure see distances between atoms, blurred by vibration. Neighbours tend to move together, so the blur is less than their separate motions would give. For two atoms joined by the unit vector d, the mean square relative displacement is σ² = d·U₁·d + d·U₂·d − 2⟨(d·u₁)(d·u₂)⟩, where U is an atom's own mean square displacement and the last term is summed over all the phonons with their phases.

### Polymorph S2

The phonons are the learned potential's, from a supercell of 2520 atoms and a mesh of 10×10×4 wave vectors. Distances are those of its static structure, with no thermal expansion.

#### Near contacts

Each row is a set of contacts that symmetry makes equal, in the first shell of its two elements. Two elements are listed if their shortest distance is within 1.25 times the larger of their nearest-neighbour distances. A shell ends at the widest gap in their distances that begins within 1.35 times the shortest. σ² is in Å². The last column is the share of the two atoms' separate motion at 300 K that their moving together removes.

| Pair | Length (Å) | In the primitive cell | σ² at 20 K | σ² at 100 K | σ² at 200 K | σ² at 300 K | σ² at 450 K | σ² at 600 K | Correlation |
| --- | --- | --- | --- | --- | --- | --- | --- | --- | --- |
| K–O | 2.603 | 2 | 0.0046 | 0.0056 | 0.0081 | 0.0110 | 0.0156 | 0.0203 | 53% |
| K–O | 2.613 | 1 | 0.0059 | 0.0066 | 0.0092 | 0.0125 | 0.0179 | 0.0234 | 72% |
| K–O | 2.638 | 2 | 0.0053 | 0.0071 | 0.0112 | 0.0156 | 0.0226 | 0.0296 | 51% |
| K–O | 2.649 | 2 | 0.0055 | 0.0075 | 0.0119 | 0.0167 | 0.0242 | 0.0318 | 48% |
| K–O | 2.649 | 1 | 0.0063 | 0.0073 | 0.0104 | 0.0143 | 0.0205 | 0.0269 | 68% |
| K–O | 2.654 | 1 | 0.0064 | 0.0074 | 0.0106 | 0.0146 | 0.0210 | 0.0275 | 66% |
| K–O | 2.655 | 1 | 0.0064 | 0.0074 | 0.0106 | 0.0146 | 0.0209 | 0.0274 | 68% |
| K–O | 2.664 | 2 | 0.0057 | 0.0080 | 0.0127 | 0.0179 | 0.0260 | 0.0342 | 46% |
| K–O | 2.704 | 2 | 0.0065 | 0.0078 | 0.0114 | 0.0157 | 0.0227 | 0.0298 | 66% |
| K–O | 2.705 | 2 | 0.0054 | 0.0071 | 0.0108 | 0.0150 | 0.0215 | 0.0283 | 41% |
| K–O | 2.715 | 2 | 0.0068 | 0.0083 | 0.0123 | 0.0172 | 0.0248 | 0.0326 | 62% |
| K–O | 2.716 | 2 | 0.0055 | 0.0073 | 0.0113 | 0.0158 | 0.0228 | 0.0300 | 39% |
| K–O | 2.718 | 2 | 0.0055 | 0.0073 | 0.0113 | 0.0157 | 0.0227 | 0.0298 | 39% |
| K–O | 2.722 | 2 | 0.0069 | 0.0084 | 0.0126 | 0.0175 | 0.0253 | 0.0333 | 63% |
| K–O | 2.726 | 2 | 0.0069 | 0.0085 | 0.0127 | 0.0177 | 0.0256 | 0.0337 | 59% |
| K–O | 2.727 | 2 | 0.0069 | 0.0085 | 0.0128 | 0.0178 | 0.0257 | 0.0339 | 62% |
| K–O | 2.731 | 2 | 0.0070 | 0.0086 | 0.0130 | 0.0181 | 0.0262 | 0.0344 | 61% |
| K–O | 2.746 | 2 | 0.0074 | 0.0093 | 0.0144 | 0.0202 | 0.0293 | 0.0386 | 56% |
| K–O | 2.748 | 2 | 0.0072 | 0.0090 | 0.0137 | 0.0192 | 0.0279 | 0.0367 | 56% |
| K–O | 2.752 | 2 | 0.0069 | 0.0114 | 0.0195 | 0.0281 | 0.0412 | 0.0546 | 32% |
| K–O | 2.753 | 2 | 0.0073 | 0.0090 | 0.0138 | 0.0193 | 0.0281 | 0.0370 | 54% |
| K–O | 2.754 | 2 | 0.0076 | 0.0097 | 0.0152 | 0.0214 | 0.0311 | 0.0410 | 55% |
| K–O | 2.755 | 2 | 0.0073 | 0.0091 | 0.0139 | 0.0194 | 0.0282 | 0.0371 | 54% |
| K–O | 2.755 | 2 | 0.0075 | 0.0096 | 0.0150 | 0.0211 | 0.0308 | 0.0405 | 54% |
| K–O | 2.760 | 2 | 0.0075 | 0.0097 | 0.0152 | 0.0214 | 0.0311 | 0.0410 | 53% |
| K–O | 2.761 | 2 | 0.0068 | 0.0089 | 0.0138 | 0.0194 | 0.0282 | 0.0371 | 57% |
| K–O | 2.775 | 2 | 0.0073 | 0.0096 | 0.0149 | 0.0210 | 0.0305 | 0.0402 | 58% |
| K–O | 2.778 | 2 | 0.0075 | 0.0098 | 0.0154 | 0.0217 | 0.0317 | 0.0418 | 58% |
| K–O | 2.784 | 2 | 0.0075 | 0.0099 | 0.0156 | 0.0220 | 0.0321 | 0.0423 | 57% |
| K–O | 2.792 | 2 | 0.0075 | 0.0093 | 0.0143 | 0.0201 | 0.0293 | 0.0386 | 47% |
| K–O | 2.793 | 2 | 0.0075 | 0.0094 | 0.0145 | 0.0203 | 0.0296 | 0.0390 | 46% |
| K–O | 2.796 | 2 | 0.0076 | 0.0095 | 0.0146 | 0.0205 | 0.0298 | 0.0393 | 46% |
| K–O | 2.796 | 2 | 0.0075 | 0.0099 | 0.0155 | 0.0219 | 0.0320 | 0.0422 | 55% |
| K–O | 2.803 | 2 | 0.0076 | 0.0101 | 0.0160 | 0.0226 | 0.0329 | 0.0434 | 54% |
| K–O | 2.803 | 1 | 0.0079 | 0.0103 | 0.0162 | 0.0229 | 0.0334 | 0.0441 | 55% |
| K–O | 2.804 | 1 | 0.0072 | 0.0110 | 0.0186 | 0.0268 | 0.0393 | 0.0520 | 39% |
| K–O | 2.808 | 2 | 0.0076 | 0.0097 | 0.0150 | 0.0212 | 0.0308 | 0.0406 | 45% |
| K–O | 2.810 | 1 | 0.0076 | 0.0123 | 0.0212 | 0.0306 | 0.0450 | 0.0596 | 40% |
| K–O | 2.814 | 2 | 0.0088 | 0.0124 | 0.0204 | 0.0292 | 0.0428 | 0.0566 | 51% |
| K–O | 2.819 | 1 | 0.0082 | 0.0108 | 0.0172 | 0.0244 | 0.0356 | 0.0470 | 51% |
| K–O | 2.831 | 2 | 0.0082 | 0.0115 | 0.0187 | 0.0267 | 0.0391 | 0.0517 | 51% |
| K–O | 2.832 | 2 | 0.0074 | 0.0105 | 0.0170 | 0.0242 | 0.0354 | 0.0467 | 46% |
| K–O | 2.844 | 2 | 0.0073 | 0.0105 | 0.0170 | 0.0241 | 0.0353 | 0.0466 | 45% |
| K–O | 2.857 | 1 | 0.0087 | 0.0118 | 0.0191 | 0.0273 | 0.0399 | 0.0528 | 44% |
| K–O | 2.859 | 2 | 0.0074 | 0.0107 | 0.0175 | 0.0249 | 0.0365 | 0.0482 | 43% |
| K–O | 2.863 | 1 | 0.0079 | 0.0129 | 0.0224 | 0.0324 | 0.0478 | 0.0633 | 30% |
| K–O | 2.866 | 1 | 0.0079 | 0.0130 | 0.0226 | 0.0327 | 0.0482 | 0.0639 | 29% |
| K–O | 2.896 | 1 | 0.0094 | 0.0134 | 0.0224 | 0.0322 | 0.0473 | 0.0626 | 38% |
| K–O | 2.923 | 2 | 0.0105 | 0.0165 | 0.0285 | 0.0414 | 0.0612 | 0.0811 | 27% |
| K–O | 2.952 | 2 | 0.0091 | 0.0145 | 0.0247 | 0.0357 | 0.0526 | 0.0697 | 36% |
| K–O | 2.960 | 2 | 0.0109 | 0.0177 | 0.0309 | 0.0449 | 0.0664 | 0.0881 | 22% |
| K–O | 2.964 | 2 | 0.0112 | 0.0183 | 0.0320 | 0.0466 | 0.0689 | 0.0914 | 21% |
| K–O | 3.018 | 2 | 0.0104 | 0.0198 | 0.0358 | 0.0525 | 0.0778 | 0.1033 | 11% |
| K–O | 3.025 | 2 | 0.0101 | 0.0191 | 0.0345 | 0.0505 | 0.0748 | 0.0993 | 11% |
| K–O | 3.064 | 2 | 0.0105 | 0.0204 | 0.0370 | 0.0543 | 0.0805 | 0.1069 | 6% |
| K–O | 3.108 | 2 | 0.0100 | 0.0171 | 0.0299 | 0.0435 | 0.0644 | 0.0854 | 17% |
| K–O | 3.112 | 2 | 0.0100 | 0.0172 | 0.0301 | 0.0437 | 0.0646 | 0.0857 | 17% |
| K–O | 3.173 | 2 | 0.0104 | 0.0188 | 0.0333 | 0.0485 | 0.0718 | 0.0953 | 10% |
| K–O | 3.187 | 2 | 0.0119 | 0.0262 | 0.0486 | 0.0717 | 0.1066 | 0.1417 | −5% |
| K–O | 3.256 | 2 | 0.0099 | 0.0187 | 0.0333 | 0.0486 | 0.0720 | 0.0955 | 9% |
| Cr–O | 1.646 | 2 | 0.0015 | 0.0015 | 0.0016 | 0.0016 | 0.0018 | 0.0020 | 96% |
| Cr–O | 1.646 | 2 | 0.0015 | 0.0015 | 0.0016 | 0.0016 | 0.0018 | 0.0020 | 96% |
| Cr–O | 1.647 | 2 | 0.0015 | 0.0015 | 0.0016 | 0.0016 | 0.0018 | 0.0020 | 96% |
| Cr–O | 1.647 | 2 | 0.0015 | 0.0015 | 0.0016 | 0.0016 | 0.0018 | 0.0020 | 96% |
| Cr–O | 1.652 | 1 | 0.0015 | 0.0015 | 0.0016 | 0.0016 | 0.0018 | 0.0020 | 93% |
| Cr–O | 1.654 | 1 | 0.0016 | 0.0016 | 0.0016 | 0.0016 | 0.0018 | 0.0020 | 93% |
| Cr–O | 1.654 | 1 | 0.0016 | 0.0016 | 0.0016 | 0.0016 | 0.0018 | 0.0020 | 93% |
| Cr–O | 1.658 | 1 | 0.0016 | 0.0016 | 0.0016 | 0.0016 | 0.0018 | 0.0020 | 93% |
| Cr–O | 1.659 | 1 | 0.0016 | 0.0016 | 0.0016 | 0.0017 | 0.0018 | 0.0021 | 96% |
| Cr–O | 1.661 | 1 | 0.0016 | 0.0016 | 0.0016 | 0.0017 | 0.0018 | 0.0021 | 97% |
| Cr–O | 1.662 | 1 | 0.0016 | 0.0016 | 0.0016 | 0.0017 | 0.0018 | 0.0021 | 96% |
| Cr–O | 1.662 | 1 | 0.0016 | 0.0016 | 0.0016 | 0.0017 | 0.0018 | 0.0021 | 96% |
| Ir–O | 1.936 | 2 | 0.0019 | 0.0019 | 0.0021 | 0.0023 | 0.0028 | 0.0034 | 89% |
| Ir–O | 1.939 | 2 | 0.0020 | 0.0020 | 0.0021 | 0.0024 | 0.0030 | 0.0036 | 87% |
| Ir–O | 1.939 | 2 | 0.0020 | 0.0021 | 0.0022 | 0.0025 | 0.0030 | 0.0037 | 87% |
| Ir–O | 1.941 | 2 | 0.0020 | 0.0020 | 0.0021 | 0.0024 | 0.0029 | 0.0035 | 88% |
| Ir–O | 1.942 | 2 | 0.0020 | 0.0020 | 0.0021 | 0.0024 | 0.0029 | 0.0036 | 87% |
| Ir–O | 1.942 | 2 | 0.0020 | 0.0020 | 0.0021 | 0.0024 | 0.0029 | 0.0036 | 88% |
| Ir–O | 1.942 | 2 | 0.0020 | 0.0020 | 0.0021 | 0.0024 | 0.0029 | 0.0036 | 87% |
| Ir–O | 1.945 | 2 | 0.0021 | 0.0021 | 0.0022 | 0.0025 | 0.0031 | 0.0038 | 86% |
| Ir–O | 1.948 | 2 | 0.0020 | 0.0021 | 0.0022 | 0.0025 | 0.0031 | 0.0037 | 87% |
| Ir–O | 1.949 | 2 | 0.0020 | 0.0021 | 0.0022 | 0.0025 | 0.0031 | 0.0037 | 87% |
| Ir–O | 1.953 | 2 | 0.0020 | 0.0021 | 0.0022 | 0.0024 | 0.0030 | 0.0037 | 88% |
| Ir–O | 1.958 | 2 | 0.0020 | 0.0020 | 0.0021 | 0.0024 | 0.0029 | 0.0036 | 87% |
| Ir–O | 1.961 | 2 | 0.0021 | 0.0021 | 0.0023 | 0.0026 | 0.0032 | 0.0039 | 87% |
| Ir–O | 1.968 | 2 | 0.0021 | 0.0022 | 0.0023 | 0.0026 | 0.0033 | 0.0041 | 84% |
| Ir–O | 1.969 | 2 | 0.0021 | 0.0021 | 0.0023 | 0.0026 | 0.0032 | 0.0040 | 85% |
| Ir–O | 1.969 | 2 | 0.0021 | 0.0022 | 0.0023 | 0.0026 | 0.0033 | 0.0041 | 84% |
| K–Ir | 3.225 | 2 | 0.0037 | 0.0052 | 0.0086 | 0.0124 | 0.0183 | 0.0243 | 66% |
| K–Ir | 3.241 | 2 | 0.0037 | 0.0053 | 0.0089 | 0.0128 | 0.0189 | 0.0250 | 65% |
| K–Ir | 3.264 | 2 | 0.0038 | 0.0055 | 0.0093 | 0.0134 | 0.0198 | 0.0263 | 64% |
| K–Ir | 3.267 | 2 | 0.0039 | 0.0057 | 0.0097 | 0.0141 | 0.0207 | 0.0275 | 62% |
| K–Ir | 3.307 | 2 | 0.0038 | 0.0058 | 0.0099 | 0.0144 | 0.0212 | 0.0281 | 54% |
| K–Ir | 3.314 | 2 | 0.0039 | 0.0058 | 0.0100 | 0.0145 | 0.0214 | 0.0283 | 54% |
| K–Ir | 3.341 | 2 | 0.0040 | 0.0062 | 0.0106 | 0.0154 | 0.0228 | 0.0302 | 54% |
| K–Ir | 3.348 | 2 | 0.0041 | 0.0062 | 0.0108 | 0.0156 | 0.0231 | 0.0307 | 54% |
| Ir–Ir | 2.416 | 2 | 0.0007 | 0.0007 | 0.0010 | 0.0013 | 0.0019 | 0.0025 | 90% |
| Ir–Ir | 2.421 | 2 | 0.0007 | 0.0008 | 0.0010 | 0.0014 | 0.0020 | 0.0026 | 91% |
| Ir–Ir | 2.989 | 2 | 0.0008 | 0.0010 | 0.0015 | 0.0021 | 0.0031 | 0.0040 | 85% |
| Ir–Ir | 2.991 | 2 | 0.0008 | 0.0010 | 0.0016 | 0.0022 | 0.0032 | 0.0042 | 84% |

Where a shell is narrow, a measurement sees its thermal σ² and the static variance of its lengths added together. By kind, and split at any gap of over 0.2 Å, these are:

| Pair | Contacts in the primitive cell | Mean length (Å) | Static variance (Å²) | Thermal σ² at 20 K (Å²) | At 300 K | Range of lengths (Å) | Range of σ² at 300 K |
| --- | --- | --- | --- | --- | --- | --- | --- |
| K–O | 108 | 2.824 | 0.0217 | 0.0078 | 0.0268 | 2.603 to 3.256 | 0.0110 to 0.0717 |
| Cr–O | 16 | 1.652 | 0.0000 | 0.0016 | 0.0016 | 1.646 to 1.662 | 0.0016 to 0.0017 |
| Ir–O | 32 | 1.950 | 0.0001 | 0.0020 | 0.0025 | 1.936 to 1.969 | 0.0023 to 0.0026 |
| K–Ir | 16 | 3.288 | 0.0018 | 0.0039 | 0.0141 | 3.225 to 3.348 | 0.0124 to 0.0156 |
| Ir–Ir from 2.42 Å | 4 | 2.418 | 0.0000 | 0.0007 | 0.0014 | 2.416 to 2.421 | 0.0013 to 0.0014 |
| Ir–Ir from 2.99 Å | 4 | 2.990 | 0.0000 | 0.0008 | 0.0022 | 2.989 to 2.991 | 0.0021 to 0.0022 |

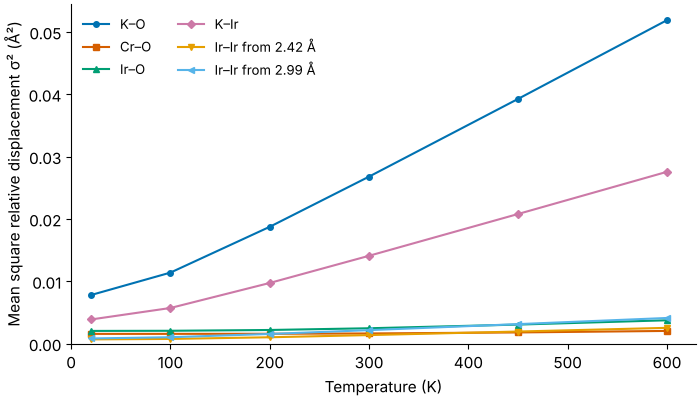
The mean σ² of each kind of near contact in S2. A stiff bond has a small value that rises slowly.

#### Pair distribution

Every pair within 13.5 Å adds a Gaussian of variance σ² at its distance. With ρᵢⱼ(r) the pairs of two elements per Å and per atom, each counted from both of its atoms, ρ the atoms per Å³ and w an element's weight, G(r) = Σ wᵢ·wⱼ·ρᵢⱼ(r)/(⟨w⟩²·r) − 4πr·ρ. Here ρ = 1/17.963. For X-rays w is taken as the atomic number, and for neutrons it is the natural element's scattering length in pymatgen's table. At 300 K, in 1/Å²:

| r (Å) | X-rays | neutrons |
| --- | --- | --- |
| 1.20 | −0.84 | −0.84 |
| 1.30 | −0.91 | −0.91 |
| 1.40 | −0.98 | −0.98 |
| 1.50 | −1.05 | −1.05 |
| 1.60 | −0.50 | −0.19 |
| 1.70 | −0.53 | −0.20 |
| 1.80 | −1.18 | −1.15 |
| 1.90 | 2.42 | 3.79 |
| 2.00 | 2.11 | 3.40 |
| 2.10 | −1.39 | −1.36 |
| 2.20 | −1.54 | −1.54 |
| 2.30 | −1.55 | −1.57 |
| 2.40 | 5.36 | 0.34 |
| 2.50 | −0.75 | −0.69 |
| 2.60 | −1.03 | 0.57 |
| 2.70 | −0.60 | 2.52 |
| 2.80 | −0.89 | 0.95 |
| 2.90 | −0.56 | −0.42 |
| 3.00 | 3.39 | 0.28 |
| 3.10 | −0.90 | −0.99 |
| 3.20 | −0.25 | −0.83 |
| 3.30 | 0.32 | −0.50 |
| 3.40 | −0.31 | −0.66 |
| 3.50 | −1.07 | −0.98 |
| 3.60 | −1.08 | −1.10 |
| 3.70 | −0.88 | −1.14 |
| 3.80 | −0.96 | −0.92 |
| 3.90 | −1.12 | −0.75 |
| 4.00 | −0.98 | −0.98 |
| 4.10 | −0.10 | 0.01 |
| 4.20 | −0.60 | −0.76 |
| 4.30 | −0.53 | −0.84 |
| 4.40 | 0.65 | 0.42 |
| 4.50 | 1.50 | 1.16 |
| 4.60 | 1.07 | 0.57 |
| 4.70 | 0.40 | 0.23 |
| 4.80 | −0.05 | 0.19 |
| 4.90 | −0.24 | 0.29 |
| 5.00 | −0.35 | 0.37 |
| 5.10 | −0.37 | 0.35 |
| 5.20 | −0.14 | 0.38 |
| 5.30 | 1.15 | 0.85 |
| 5.40 | 5.38 | 2.06 |
| 5.50 | 1.64 | 0.69 |
| 5.60 | 0.26 | −0.12 |
| 5.70 | 0.22 | −0.21 |
| 5.80 | 0.26 | −0.02 |
| 5.90 | −0.04 | 0.21 |
| 6.00 | −0.49 | 0.32 |
| 6.10 | −0.69 | 0.37 |
| 6.20 | −0.43 | 0.55 |
| 6.30 | −0.04 | 0.57 |
| 6.40 | −0.01 | 0.36 |
| 6.50 | −0.35 | −0.02 |
| 6.60 | −0.65 | −0.45 |
| 6.70 | −0.46 | −0.45 |
| 6.80 | −0.15 | −0.29 |
| 6.90 | −0.11 | −0.27 |
| 7.00 | 0.52 | 0.44 |
| 7.10 | 1.13 | 0.65 |
| 7.20 | 1.31 | 0.44 |
| 7.30 | 0.48 | −0.09 |
| 7.40 | −0.73 | −0.70 |
| 7.50 | −1.35 | −0.92 |
| 7.60 | −1.50 | −0.78 |
| 7.70 | −1.36 | −0.53 |
| 7.80 | −0.40 | −0.18 |
| 7.90 | −1.23 | −0.45 |
| 8.00 | −1.60 | −0.63 |

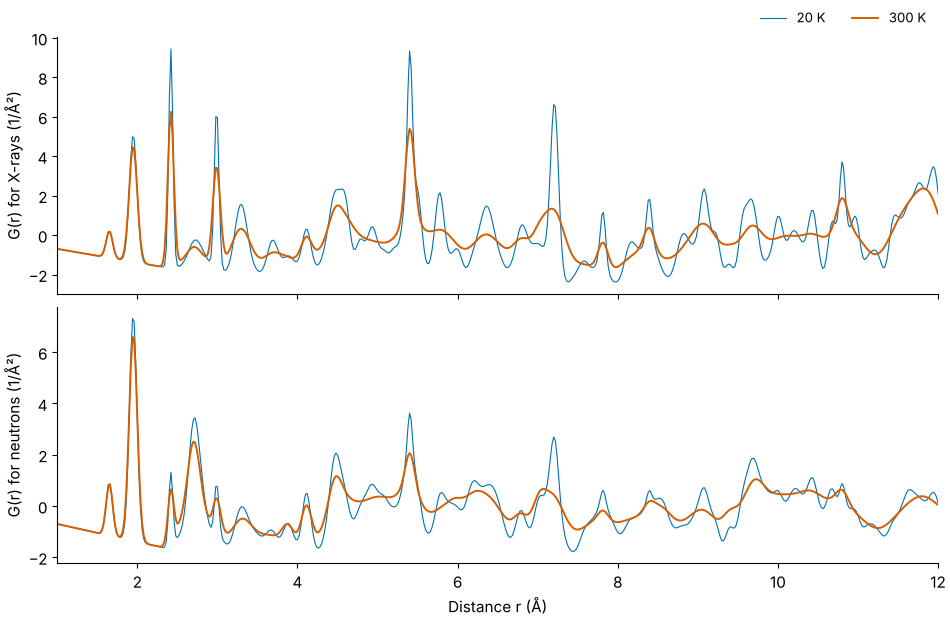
The reduced pair distribution function of S2 at 20 and 300 K, weighted for X-rays and for neutrons. The peaks' widths come from harmonic vibration alone, with no instrument's blur.

#### Kinetic energies and isotopes

An atom's kinetic energy K is half of its share of every mode's energy, and its mean force constant is its mass times its mean square angular frequency. K exceeds the classical 3kT/2 by an amount that, when hot, goes as the force constant over the mass, so among one element's sites the stiffest draws the heavy isotopes most. Modes too soft to count elsewhere are given their classical energy here. For a nominal isotope one unit heavier than the element's mean mass m, whether or not it has one, ln β = (K/kT − 3/2)/(m + 1), to first order in the mass. For the first site below at 300 K that is (53.536/25.852 − 1.5)/(16.00 + 1) = 33.58×10⁻³. Between two phases at equilibrium the difference of their 1000 ln β is the vibrational part of the fractionation, per thousand. In the heaviest elements the nucleus's size matters more.

| Element | Atoms | Nearest neighbour (Å) | K at 20 K (meV) | K at 300 K | K at 600 K | Force constant (N/m) | 1000 ln β at 300 K | At 600 K |
| --- | --- | --- | --- | --- | --- | --- | --- | --- |
| O | 2 | 1.949 | 40.380 | 53.536 | 85.528 | 208 | 33.58 | 9.07 |
| O | 2 | 1.941 | 41.221 | 54.614 | 86.227 | 228 | 36.03 | 9.87 |
| O | 2 | 1.647 | 38.323 | 54.733 | 86.710 | 246 | 36.31 | 10.42 |
| O | 1 | 1.654 | 39.872 | 55.214 | 86.938 | 252 | 37.40 | 10.67 |
| O | 2 | 1.936 | 41.120 | 54.697 | 86.289 | 230 | 36.22 | 9.94 |
| O | 2 | 1.961 | 40.202 | 53.374 | 85.433 | 206 | 33.21 | 8.96 |
| O | 1 | 1.662 | 37.867 | 54.213 | 86.336 | 235 | 35.12 | 9.99 |
| O | 2 | 1.646 | 38.325 | 54.739 | 86.715 | 246 | 36.32 | 10.42 |
| O | 1 | 1.654 | 39.886 | 55.189 | 86.917 | 251 | 37.34 | 10.65 |
| O | 1 | 1.662 | 37.635 | 54.126 | 86.290 | 234 | 34.92 | 9.94 |
| O | 2 | 1.953 | 41.920 | 54.657 | 86.219 | 227 | 36.13 | 9.86 |
| O | 2 | 1.939 | 40.328 | 53.763 | 85.675 | 212 | 34.10 | 9.24 |
| O | 2 | 1.647 | 38.704 | 54.852 | 86.771 | 248 | 36.58 | 10.48 |
| O | 1 | 1.652 | 39.879 | 55.233 | 86.957 | 252 | 37.44 | 10.70 |
| O | 2 | 1.948 | 40.423 | 53.545 | 85.532 | 208 | 33.60 | 9.07 |
| O | 2 | 1.942 | 41.162 | 54.572 | 86.203 | 227 | 35.94 | 9.84 |
| O | 1 | 1.659 | 37.593 | 54.209 | 86.353 | 236 | 35.11 | 10.01 |
| O | 2 | 1.646 | 38.247 | 54.736 | 86.719 | 247 | 36.31 | 10.43 |
| O | 1 | 1.658 | 39.934 | 55.172 | 86.892 | 250 | 37.31 | 10.62 |
| O | 1 | 1.661 | 37.926 | 54.248 | 86.362 | 236 | 35.20 | 10.02 |
| K | 2 | 2.638 | 12.036 | 40.143 | 78.245 | 43 | 1.32 | 0.33 |
| K | 2 | 2.649 | 12.099 | 40.161 | 78.254 | 43 | 1.33 | 0.34 |
| K | 1 | 2.748 | 11.647 | 40.084 | 78.215 | 41 | 1.26 | 0.32 |
| K | 1 | 2.654 | 12.114 | 40.171 | 78.259 | 44 | 1.34 | 0.34 |
| K | 1 | 2.755 | 11.244 | 39.992 | 78.168 | 38 | 1.17 | 0.30 |
| K | 1 | 2.649 | 11.792 | 40.094 | 78.220 | 41 | 1.27 | 0.32 |
| K | 2 | 2.664 | 11.865 | 40.109 | 78.228 | 42 | 1.28 | 0.32 |
| K | 2 | 2.603 | 12.097 | 40.202 | 78.275 | 45 | 1.37 | 0.35 |
| K | 1 | 2.753 | 11.315 | 40.011 | 78.178 | 39 | 1.19 | 0.30 |
| K | 1 | 2.613 | 11.697 | 40.114 | 78.231 | 42 | 1.29 | 0.33 |
| K | 1 | 2.704 | 12.162 | 40.241 | 78.295 | 46 | 1.41 | 0.36 |
| K | 1 | 2.655 | 12.266 | 40.208 | 78.278 | 45 | 1.38 | 0.35 |
| Cr | 1 | 1.646 | 40.369 | 57.651 | 88.581 | 971 | 13.78 | 4.02 |
| Cr | 1 | 1.647 | 40.359 | 57.645 | 88.578 | 971 | 13.77 | 4.02 |
| Cr | 1 | 1.646 | 40.345 | 57.644 | 88.578 | 971 | 13.77 | 4.02 |
| Cr | 1 | 1.647 | 40.487 | 57.716 | 88.623 | 975 | 13.82 | 4.04 |
| Ir | 2 | 1.942 | 15.625 | 42.201 | 79.369 | 565 | 0.69 | 0.18 |
| Ir | 2 | 1.936 | 15.947 | 42.258 | 79.399 | 574 | 0.70 | 0.18 |
| Ir | 2 | 1.939 | 15.286 | 42.137 | 79.336 | 555 | 0.67 | 0.18 |
| Ir | 2 | 1.941 | 15.628 | 42.203 | 79.370 | 565 | 0.69 | 0.18 |

### Limits

As a test, six supercells were drawn from the harmonic phonons' own distribution of displacements, with zero-point motion. This is the rms force that the harmonic constants miss in them, as a share of the whole, at the first of 100, 300 and 600 K where it passes 40%. The test's supercell is smaller than the phonons', and has harmonic constants of its own. A large share need not shift an element's mean frequency much.

| T (K) | All atoms of S2 | O | K | Cr | Ir |
| --- | --- | --- | --- | --- | --- |
| 300 | 24% | 26% | 42% | 20% | 20% |

The motion is harmonic, so the peaks are symmetric. These values have no error bar of their own. The potential has no spins, so magnetic order, its heat capacity and its coupling to the lattice are left out. For K in S2 42% of the rms force isn't harmonic at 300 K, so that element's motion is rough from there. No separate long-range electric term is added to the phonons, so the splitting of longitudinal from transverse optical modes is missing at Γ and rough near it. Neutrons are strongly absorbed by natural Ir, and that absorption is left out.

